# Simulated properties of Si3SnGeO9, polymorph F1 (part 1 of 5)

The nominal charges in Si3SnGeO9 are Si +4, Sn +2, Ge +4 and O -2. A structure search gave the polymorphs and their orderings their names. “The learned potential” is the interatomic potential of that search. PET-MAD and PET-OMat are open learned potentials, and are named wherever they're used. These logs supplement a report on the compound, whose other calculations supply the inputs that aren't derived here.

F1-1, one ordering of polymorph F1, as relaxed in r²SCAN+rVV10 with no U, in fractional coordinates:
P-1; a 4.986, b 8.206, c 19.466, α 95.3, β 93.0, γ 92.9
Si 2i 0.292 0.869 0.353
Si 2i 0.261 0.664 0.609
Si 2i 0.215 0.289 0.603
Si 2i 0.250 0.176 0.449
Si 2i 0.342 0.363 0.851
Si 2i 0.164 0.787 0.103
Sn 2i 0.701 0.587 0.743
Sn 2i 0.691 0.065 0.246
Ge 2i 0.254 0.161 0.104
Ge 2i 0.256 0.664 0.952
O 2i 0.011 0.780 0.598
O 2i 0.504 0.306 0.444
O 2i 0.332 0.995 0.423
O 2i 0.522 0.285 0.633
O 2i 0.170 0.184 0.528
O 2i 0.982 0.794 0.345
O 2i 0.146 0.476 0.595
O 2i 0.615 0.292 0.313
O 2i 0.633 0.044 0.714
O 2i 0.006 0.307 0.108
O 2i 0.515 0.819 0.960
O 2i 0.392 0.481 0.923
O 2i 0.470 0.792 0.136
O 2i 0.119 0.665 0.033
O 2i 0.034 0.287 0.843
O 2i 0.087 0.969 0.087
O 2i 0.589 0.800 0.813
O 2i 0.589 0.549 0.215
Si has 4 O at 1.58–1.65 Å; Sn has 3 O at 2.03–2.23 Å; Ge has 4 O at 1.73–1.76 Å.
By those neighbours, the Si polyhedra share corners with one another and form chains and sheets; the Sn polyhedra share edges with one another and form isolated groups; the Ge polyhedra share corners with one another and form chains. All the bonds between cations and anions together form a three-dimensional network.

F1-28, an ordering of polymorph F1, as relaxed in r²SCAN+rVV10 with no U, in fractional coordinates:
P1; a 4.975, b 8.229, c 19.475, α 95.2, β 93.2, γ 92.9
Si 0.296 0.870 0.354
Si 0.258 0.666 0.610
Si 0.747 0.335 0.391
Si 0.232 0.295 0.604
Si 0.789 0.710 0.398
Si 0.259 0.177 0.450
Si 0.747 0.821 0.551
Si 0.318 0.365 0.849
Si 0.662 0.634 0.148
Si 0.742 0.840 0.893
Si 0.169 0.785 0.103
Si 0.813 0.210 0.894
Sn 0.695 0.585 0.745
Sn 0.304 0.413 0.257
Sn 0.693 0.063 0.246
Sn 0.304 0.931 0.757
Ge 0.722 0.133 0.651
Ge 0.252 0.159 0.106
Ge 0.256 0.673 0.949
Ge 0.740 0.332 0.047
O 0.006 0.781 0.601
O 0.515 0.305 0.444
O 0.338 0.995 0.424
O 0.546 0.307 0.633
O 0.181 0.190 0.529
O 0.835 0.810 0.473
O 0.999 0.220 0.402
O 0.490 0.692 0.556
O 0.659 0.002 0.575
O 0.480 0.715 0.368
O 0.984 0.796 0.346
O 0.063 0.201 0.659
O 0.140 0.478 0.597
O 0.861 0.523 0.404
O 0.621 0.290 0.313
O 0.389 0.711 0.688
O 0.642 0.044 0.724
O 0.370 0.956 0.287
O 0.005 0.304 0.108
O 0.530 0.816 0.952
O 0.368 0.484 0.921
O 0.477 0.790 0.136
O 0.129 0.669 0.030
O 0.869 0.326 0.966
O 0.985 0.715 0.893
O 0.481 0.177 0.041
O 0.610 0.516 0.075
O 0.503 0.210 0.863
O 0.008 0.288 0.840
O 0.973 0.706 0.156
O 0.086 0.967 0.089
O 0.876 0.024 0.905
O 0.587 0.798 0.817
O 0.410 0.198 0.188
O 0.594 0.545 0.214
O 0.390 0.452 0.782
Si has 4 O at 1.58–1.65 Å; Sn has 3 O at 2.03–2.24 Å; Ge has 4 O at 1.71–1.77 Å.
By those neighbours, the Si polyhedra share corners with one another and form chains and sheets; the Sn polyhedra share edges with one another and form isolated groups; the Ge polyhedra share corners with one another and form isolated groups and chains. All the bonds between cations and anions together form a three-dimensional network.

A calculation below may use another cell or other axes, or relax the structure again.

## Charges and bonding of Si3SnGeO9 in polymorph F1

Values are weighted means over 3 orderings of this polymorph, ordering F1-28 (P1) (66%), ordering F1-1 (P-1) (17%) and ordering F1-127 (P1) (13%), which together stand for 95% of its weight at 300 K. Each one's share includes the orderings that it stands for, which have no DFT of their own.

Bader's analysis divides space at the surfaces across which the electron density has no gradient, so that each nucleus has a basin. The basins were found in the density of all electrons, rebuilt from the projector-augmented waves, with the weights of Yu and Trinkle in critic2. The smooth valence density was then added up in them, since a grid can't resolve the cusps at the nuclei.

### Ordering F1-28 (P1)

The cell has 56 atoms, and these vectors in Å, which fix the axes x, y and z and all fractional coordinates: a₁ = (4.9751, -0.0128, -0.0237); a₂ = (-0.3901, 8.2200, -0.0142); a₃ = (-1.0105, -1.7981, 19.3652). The density is that of r²SCAN+rVV10 in VASP at 600 eV, on a 4×2×1 mesh of k-points, and is tabulated on a grid of 72×120×288 points.

```
       N       E                     dE             d eps       ncg     rms          rms(c)
DAV:   1    -0.603757907896E+03   -0.60376E+03   -0.11257E+01  5536   0.286E+01    0.781E+00
DAV:   2    -0.603861588302E+03   -0.10368E+00   -0.14658E+00  5760   0.808E+00    0.669E+00
DAV:   3    -0.603873073434E+03   -0.11485E-01   -0.38048E-01  5744   0.442E+00    0.181E+00
DAV:   4    -0.603874988533E+03   -0.19151E-02   -0.63119E-02  5760   0.211E+00    0.901E-01
DAV:   5    -0.603873667814E+03    0.13207E-02   -0.13517E-02  5760   0.857E-01    0.556E-01
DAV:   6    -0.603873784663E+03   -0.11685E-03   -0.28348E-03  5760   0.323E-01    0.327E-01
DAV:   7    -0.603873732009E+03    0.52655E-04   -0.12647E-03  5424   0.277E-01    0.921E-02
DAV:   8    -0.603873656439E+03    0.75570E-04   -0.33796E-04  4392   0.128E-01    0.400E-02
DAV:   9    -0.603873721204E+03   -0.64765E-04   -0.48463E-05  2856   0.831E-02    0.281E-02
DAV:  10    -0.603873690604E+03    0.30600E-04   -0.20746E-05  2424   0.650E-02    0.273E-02
DAV:  11    -0.603873717632E+03   -0.27028E-04   -0.11100E-05  2352   0.629E-02    0.683E-03
DAV:  12    -0.603873716282E+03    0.13504E-05   -0.87682E-06  2352   0.385E-02
   1 F= -.60387372E+03 E0= -.60387372E+03  d E =-.266185E-25
```

This is critic2's table, with the atoms in order of atomic number. Volumes are in bohr³, each of 0.14818 Å³. The last column has the valence electrons in each basin, and the columns cp, ncp and mult, which label the sites, aren't used. Nor are Pop and Lap, the sums of the whole density and its Laplacian, which the cusps spoil.

```
* Integrated atomic properties
# Integrable properties 1 to 4
# Id   cp   ncp   Name  Z   mult     Volume            Pop             Lap          electrons
  1    1    1      O    8   --   1.19897918E+02  9.64979118E+00 -1.01026755E-01  7.64426005E+00
  2    2    2      O    8   --   1.33231159E+02  9.68648601E+00 -1.09001277E-01  7.63368404E+00
  3    3    3      O    8   --   1.14650966E+02  9.62282387E+00 -1.79318159E-02  7.63199736E+00
  4    4    4      O    8   --   1.13717918E+02  9.47307086E+00 -1.97629096E-01  7.46486456E+00
  5    5    5      O    8   --   1.18577000E+02  9.64793928E+00 -6.81240199E-03  7.63043468E+00
  6    6    6      O    8   --   1.18704173E+02  9.71452524E+00  3.16536856E-01  7.63041340E+00
  7    7    7      O    8   --   1.20657686E+02  9.66509924E+00 -4.71381616E-02  7.64415680E+00
  8    8    8      O    8   --   1.33132322E+02  9.69992988E+00 -5.47296166E-02  7.63208645E+00
  9    9    9      O    8   --   1.13800034E+02  9.42602348E+00 -3.84603908E-02  7.46434898E+00
  10   10   10     O    8   --   1.17860434E+02  9.64236358E+00  2.34397014E-01  7.63876294E+00
  11   11   11     O    8   --   1.18216740E+02  9.63995272E+00 -2.25939949E-01  7.63382823E+00
  12   12   12     O    8   --   1.13473175E+02  9.43740096E+00  4.67560741E-01  7.46368137E+00
  13   13   13     O    8   --   1.27424656E+02  9.67072395E+00  3.31119947E-01  7.63447173E+00
  14   14   14     O    8   --   1.29307202E+02  9.67854387E+00  2.13557579E-01  7.63815632E+00
  15   15   15     O    8   --   1.01815444E+02  9.57616936E+00 -2.12379427E-01  7.51408439E+00
  16   16   16     O    8   --   1.01634758E+02  9.59013814E+00  1.37032947E-01  7.51483198E+00
  17   17   17     O    8   --   1.15473859E+02  9.24430855E+00  7.62609436E-02  7.27666214E+00
  18   18   18     O    8   --   1.22869335E+02  9.50277628E+00 -2.38120734E-01  7.51102977E+00
  19   19   19     O    8   --   1.13041175E+02  9.25524219E+00  1.36174942E-01  7.28596241E+00
  20   20   20     O    8   --   1.27314477E+02  9.49087835E+00 -9.49195367E-03  7.44637390E+00
  21   21   21     O    8   --   1.08022536E+02  9.45759764E+00 -1.10846260E-01  7.45325997E+00
  22   22   22     O    8   --   1.13594259E+02  9.66725840E+00  2.73736567E-01  7.63643857E+00
  23   23   23     O    8   --   1.09082071E+02  9.43311958E+00 -9.99102372E-02  7.45093328E+00
  24   24   24     O    8   --   1.11081177E+02  9.45571517E+00 -4.52853738E-02  7.44906494E+00
  25   25   25     O    8   --   1.15706692E+02  9.51059733E+00 -1.17240025E-02  7.47420666E+00
  26   26   26     O    8   --   1.25749848E+02  9.22619630E+00  4.74790598E-02  7.24900610E+00
  27   27   27     O    8   --   1.07307292E+02  9.49691289E+00 -4.85976376E-02  7.44858710E+00
  28   28   28     O    8   --   1.11217452E+02  9.63074331E+00 -1.63303053E-01  7.63543216E+00
  29   29   29     O    8   --   1.14773317E+02  9.62325457E+00  3.18608498E-01  7.63105529E+00
  30   30   30     O    8   --   1.16781339E+02  9.71962302E+00 -1.19638079E-01  7.63004416E+00
  31   31   31     O    8   --   1.25409847E+02  9.47243720E+00  2.52204741E-01  7.46090011E+00
  32   32   32     O    8   --   1.25478173E+02  9.70156046E+00  4.29410510E-02  7.63623042E+00
  33   33   33     O    8   --   1.00744293E+02  9.49403599E+00  1.67738274E-01  7.51219036E+00
  34   34   34     O    8   --   1.00194899E+02  9.29294510E+00  2.08081239E-03  7.31087652E+00
  35   35   35     O    8   --   1.25277793E+02  9.48752588E+00 -6.50929105E-02  7.50908529E+00
  36   36   36     O    8   --   1.21777937E+02  9.52454971E+00  8.34057759E-02  7.50905525E+00
  37   37   37     Si   14  --   2.00297691E+01  1.06295143E+01  2.68986818E-01  7.62688106E-01
  38   38   38     Si   14  --   1.98745302E+01  1.05487712E+01 -2.95743749E-01  7.54565230E-01
  39   39   39     Si   14  --   1.97964110E+01  1.06373542E+01 -2.85525813E-01  7.52435374E-01
  40   40   40     Si   14  --   1.97627986E+01  1.05025373E+01  1.60838877E-01  7.55664501E-01
  41   41   41     Si   14  --   1.96152286E+01  1.05720726E+01 -1.91901032E-01  7.44800009E-01
  42   42   42     Si   14  --   1.96720193E+01  1.04210462E+01  1.04576115E-01  7.40545560E-01
  43   43   43     Si   14  --   1.97543747E+01  1.04676536E+01 -2.78481683E-01  7.45617597E-01
  44   44   44     Si   14  --   2.00700956E+01  1.06312926E+01 -1.94876598E-01  7.67279838E-01
  45   45   45     Si   14  --   2.00946780E+01  1.06081064E+01  1.48124609E-01  7.68096224E-01
  46   46   46     Si   14  --   2.00690665E+01  1.06072787E+01 -2.40315112E-01  7.65288854E-01
  47   47   47     Si   14  --   1.97770693E+01  1.06086654E+01 -5.38910156E-01  7.56854814E-01
  48   48   48     Si   14  --   1.97102952E+01  1.03951183E+01  2.04285287E-01  7.52094045E-01
  49   49   49     Ge   32  --   5.39452138E+01  2.88532806E+01 -4.04715921E-01  1.14974745E+01
  50   50   50     Ge   32  --   5.40434974E+01  2.91814187E+01 -1.23848495E-01  1.15031412E+01
  51   51   51     Ge   32  --   5.22992551E+01  2.79499468E+01  4.67599456E-02  1.14413085E+01
  52   52   52     Ge   32  --   5.26770338E+01  2.81085363E+01  4.89146838E-02  1.14684954E+01
  53   53   53     Sn   50  --   1.71552363E+02  4.70228222E+01  1.21022873E-01  1.25241607E+01
  54   54   54     Sn   50  --   1.75216195E+02  4.71532921E+01  3.95357661E-01  1.25247418E+01
  55   55   55     Sn   50  --   1.70772423E+02  4.72436873E+01  1.28276101E-01  1.25233387E+01
  56   56   56     Sn   50  --   1.65624168E+02  4.88841285E+01 -2.50601029E-01  1.25209557E+01
------------------------------------------------------------------------------------------------
  Sum                            5.34135584E+03  7.74534783E+02  1.37384548E-12  3.76000004E+02
```

critic2 took 10.7 s, reading the grids included, with 16 threads (Intel(R) Xeon(R) Processor).

The basins hold 376.000 of the cell's 376 valence electrons, and fill 791.51 of its 791.51 Å³. An atom's charge is the valence count that the calculation gives it, less the electrons N in its basin. Its radius is that of a sphere of the basin's volume.

| Site | Atoms | Fractional position | Valence | N | Charge (e) | Volume (Å³) | Radius (Å) |
| --- | --- | --- | --- | --- | --- | --- | --- |
| Si1 | 1 | 0.296 0.870 0.354 | 4 | 0.763 | +3.237 | 2.97 | 0.89 |
| Si2 | 1 | 0.258 0.666 0.610 | 4 | 0.755 | +3.245 | 2.95 | 0.89 |
| Si3 | 1 | 0.747 0.335 0.391 | 4 | 0.752 | +3.248 | 2.93 | 0.89 |
| Si4 | 1 | 0.232 0.295 0.604 | 4 | 0.756 | +3.244 | 2.93 | 0.89 |
| Si5 | 1 | 0.789 0.710 0.398 | 4 | 0.745 | +3.255 | 2.91 | 0.89 |
| Si6 | 1 | 0.259 0.177 0.450 | 4 | 0.741 | +3.260 | 2.92 | 0.89 |
| Si7 | 1 | 0.747 0.821 0.551 | 4 | 0.746 | +3.254 | 2.93 | 0.89 |
| Si8 | 1 | 0.318 0.365 0.849 | 4 | 0.767 | +3.233 | 2.97 | 0.89 |
| Si9 | 1 | 0.662 0.633 0.148 | 4 | 0.768 | +3.232 | 2.98 | 0.89 |
| Si10 | 1 | 0.742 0.840 0.893 | 4 | 0.765 | +3.235 | 2.97 | 0.89 |
| Si11 | 1 | 0.169 0.785 0.103 | 4 | 0.757 | +3.243 | 2.93 | 0.89 |
| Si12 | 1 | 0.813 0.210 0.894 | 4 | 0.752 | +3.248 | 2.92 | 0.89 |
| Sn1 | 1 | 0.695 0.585 0.745 | 14 | 12.524 | +1.476 | 25.42 | 1.82 |
| Sn2 | 1 | 0.304 0.413 0.257 | 14 | 12.525 | +1.475 | 25.96 | 1.84 |
| Sn3 | 1 | 0.693 0.063 0.246 | 14 | 12.523 | +1.477 | 25.31 | 1.82 |
| Sn4 | 1 | 0.304 0.931 0.757 | 14 | 12.521 | +1.479 | 24.54 | 1.80 |
| Ge1 | 1 | 0.722 0.133 0.651 | 14 | 11.498 | +2.502 | 7.99 | 1.24 |
| Ge2 | 1 | 0.252 0.159 0.106 | 14 | 11.503 | +2.497 | 8.01 | 1.24 |
| Ge3 | 1 | 0.256 0.673 0.949 | 14 | 11.441 | +2.559 | 7.75 | 1.23 |
| Ge4 | 1 | 0.740 0.332 0.047 | 14 | 11.469 | +2.531 | 7.81 | 1.23 |
| O1 | 1 | 0.006 0.781 0.601 | 6 | 7.644 | -1.644 | 17.77 | 1.62 |
| O2 | 1 | 0.515 0.305 0.444 | 6 | 7.634 | -1.634 | 19.74 | 1.68 |
| O3 | 1 | 0.338 0.995 0.424 | 6 | 7.632 | -1.632 | 16.99 | 1.59 |
| O4 | 1 | 0.546 0.307 0.633 | 6 | 7.465 | -1.465 | 16.85 | 1.59 |
| O5 | 1 | 0.181 0.190 0.529 | 6 | 7.630 | -1.630 | 17.57 | 1.61 |
| O6 | 1 | 0.835 0.810 0.473 | 6 | 7.630 | -1.630 | 17.59 | 1.61 |
| O7 | 1 | 0.999 0.220 0.402 | 6 | 7.644 | -1.644 | 17.88 | 1.62 |
| O8 | 1 | 0.490 0.692 0.556 | 6 | 7.632 | -1.632 | 19.73 | 1.68 |
| O9 | 1 | 0.659 0.002 0.575 | 6 | 7.464 | -1.464 | 16.86 | 1.59 |
| O10 | 1 | 0.480 0.715 0.368 | 6 | 7.639 | -1.639 | 17.47 | 1.61 |
| O11 | 1 | 0.984 0.796 0.346 | 6 | 7.634 | -1.634 | 17.52 | 1.61 |
| O12 | 1 | 0.063 0.201 0.659 | 6 | 7.464 | -1.464 | 16.81 | 1.59 |
| O13 | 1 | 0.140 0.478 0.597 | 6 | 7.635 | -1.635 | 18.88 | 1.65 |
| O14 | 1 | 0.861 0.523 0.404 | 6 | 7.638 | -1.638 | 19.16 | 1.66 |
| O15 | 1 | 0.621 0.290 0.313 | 6 | 7.514 | -1.514 | 15.09 | 1.53 |
| O16 | 1 | 0.389 0.711 0.688 | 6 | 7.515 | -1.515 | 15.06 | 1.53 |
| O17 | 1 | 0.642 0.044 0.724 | 6 | 7.277 | -1.277 | 17.11 | 1.60 |
| O18 | 1 | 0.370 0.956 0.287 | 6 | 7.511 | -1.511 | 18.21 | 1.63 |
| O19 | 1 | 0.005 0.304 0.108 | 6 | 7.286 | -1.286 | 16.75 | 1.59 |
| O20 | 1 | 0.530 0.816 0.952 | 6 | 7.446 | -1.446 | 18.87 | 1.65 |
| O21 | 1 | 0.368 0.484 0.921 | 6 | 7.453 | -1.453 | 16.01 | 1.56 |
| O22 | 1 | 0.477 0.790 0.136 | 6 | 7.636 | -1.636 | 16.83 | 1.59 |
| O23 | 1 | 0.129 0.669 0.030 | 6 | 7.451 | -1.451 | 16.16 | 1.57 |
| O24 | 1 | 0.869 0.326 0.966 | 6 | 7.449 | -1.449 | 16.46 | 1.58 |
| O25 | 1 | 0.985 0.715 0.893 | 6 | 7.474 | -1.474 | 17.15 | 1.60 |
| O26 | 1 | 0.481 0.177 0.041 | 6 | 7.249 | -1.249 | 18.63 | 1.64 |
| O27 | 1 | 0.610 0.516 0.075 | 6 | 7.449 | -1.449 | 15.90 | 1.56 |
| O28 | 1 | 0.503 0.210 0.863 | 6 | 7.635 | -1.635 | 16.48 | 1.58 |
| O29 | 1 | 0.008 0.288 0.840 | 6 | 7.631 | -1.631 | 17.01 | 1.60 |
| O30 | 1 | 0.973 0.707 0.156 | 6 | 7.630 | -1.630 | 17.31 | 1.60 |
| O31 | 1 | 0.086 0.967 0.089 | 6 | 7.461 | -1.461 | 18.58 | 1.64 |
| O32 | 1 | 0.876 0.024 0.905 | 6 | 7.636 | -1.636 | 18.59 | 1.64 |
| O33 | 1 | 0.587 0.798 0.817 | 6 | 7.512 | -1.512 | 14.93 | 1.53 |
| O34 | 1 | 0.410 0.198 0.188 | 6 | 7.311 | -1.311 | 14.85 | 1.52 |
| O35 | 1 | 0.594 0.545 0.214 | 6 | 7.509 | -1.509 | 18.56 | 1.64 |
| O36 | 1 | 0.390 0.452 0.782 | 6 | 7.509 | -1.509 | 18.05 | 1.63 |

For an error bar the charges were found again in r²SCAN with lighter settings: 500 eV, a 2×1×1 mesh, a grid of 60×100×240 points and no rVV10.

```
* Integrated atomic properties
# Integrable properties 1 to 4
# Id   cp   ncp   Name  Z   mult     Volume            Pop             Lap          electrons
  1    1    1      O    8   --   1.19857691E+02  9.69016929E+00  4.58489486E-02  7.64057234E+00
  2    2    2      O    8   --   1.32985778E+02  9.60031340E+00 -1.24029417E-01  7.62914276E+00
  3    3    3      O    8   --   1.14624827E+02  9.59275017E+00 -4.12536264E-01  7.62682750E+00
  4    4    4      O    8   --   1.13654636E+02  9.50661043E+00  5.98673136E-01  7.46174396E+00
  5    5    5      O    8   --   1.18438113E+02  9.95578102E+00  2.05168300E-01  7.62607380E+00
  6    6    6      O    8   --   1.18665653E+02  9.65859178E+00  4.64976420E-01  7.62609485E+00
  7    7    7      O    8   --   1.20575663E+02  9.68018492E+00 -6.43162862E-02  7.64043202E+00
  8    8    8      O    8   --   1.32948147E+02  9.57041663E+00  4.13037345E-03  7.62790144E+00
  9    9    9      O    8   --   1.13814698E+02  9.44391350E+00  1.98876049E-01  7.46018608E+00
  10   10   10     O    8   --   1.17905987E+02  9.60447583E+00 -4.16863094E-02  7.63437661E+00
  11   11   11     O    8   --   1.18144737E+02  9.69687923E+00  3.87564909E-01  7.62971089E+00
  12   12   12     O    8   --   1.13461167E+02  9.59099397E+00 -7.89361014E-03  7.46046603E+00
  13   13   13     O    8   --   1.27231790E+02  9.61401848E+00 -6.35901461E-02  7.62946711E+00
  14   14   14     O    8   --   1.28913940E+02  9.62956207E+00  5.13039343E-01  7.63339647E+00
  15   15   15     O    8   --   1.01752063E+02  9.64268589E+00 -1.78143514E-01  7.51158329E+00
  16   16   16     O    8   --   1.01524787E+02  9.58493095E+00 -1.71776740E-01  7.51218956E+00
  17   17   17     O    8   --   1.15387120E+02  9.16356577E+00 -2.44252464E-01  7.27394792E+00
  18   18   18     O    8   --   1.22641598E+02  9.51348437E+00 -4.63064316E-01  7.50754221E+00
  19   19   19     O    8   --   1.12909881E+02  9.22726190E+00 -2.01683118E-01  7.28320524E+00
  20   20   20     O    8   --   1.27222156E+02  9.38630354E+00 -8.32564446E-03  7.44293832E+00
  21   21   21     O    8   --   1.07934853E+02  9.47502632E+00  6.27786378E-02  7.44920565E+00
  22   22   22     O    8   --   1.13423629E+02  9.59124261E+00  1.38150466E-01  7.63178138E+00
  23   23   23     O    8   --   1.09023230E+02  9.47626940E+00 -5.34088601E-02  7.44718067E+00
  24   24   24     O    8   --   1.11045467E+02  9.43686687E+00 -6.03789119E-02  7.44583607E+00
  25   25   25     O    8   --   1.15645431E+02  9.42563531E+00 -4.71203304E-03  7.47108748E+00
  26   26   26     O    8   --   1.25546267E+02  9.31703230E+00 -6.56224438E-02  7.24581713E+00
  27   27   27     O    8   --   1.07221166E+02  9.39734984E+00 -1.05450167E-01  7.44442634E+00
  28   28   28     O    8   --   1.11315041E+02  9.85909176E+00  3.86744291E-01  7.63138398E+00
  29   29   29     O    8   --   1.14678341E+02  9.58474337E+00  4.00481304E-01  7.62701536E+00
  30   30   30     O    8   --   1.16717050E+02  9.55301000E+00  1.29240152E-01  7.62637577E+00
  31   31   31     O    8   --   1.25234957E+02  9.44296615E+00 -2.33544616E-01  7.45702174E+00
  32   32   32     O    8   --   1.25135329E+02  9.56781885E+00  9.99059167E-01  7.63176886E+00
  33   33   33     O    8   --   1.00689486E+02  9.56446815E+00  1.13667446E-01  7.50960417E+00
  34   34   34     O    8   --   1.00132646E+02  9.30112702E+00 -1.89969858E-01  7.30883647E+00
  35   35   35     O    8   --   1.25118146E+02  9.41574285E+00 -2.68167524E-01  7.50582046E+00
  36   36   36     O    8   --   1.21665381E+02  9.47498250E+00 -3.81107804E-01  7.50604505E+00
  37   37   37     Si   14  --   2.03248368E+01  1.15921338E+01  5.32887816E-01  7.72689358E-01
  38   38   38     Si   14  --   2.01533202E+01  1.00989218E+01  1.72032202E-01  7.64376328E-01
  39   39   39     Si   14  --   2.00935456E+01  1.05258630E+01  7.87098338E-02  7.62206315E-01
  40   40   40     Si   14  --   2.00319815E+01  1.06288446E+01 -3.63891852E-01  7.64684392E-01
  41   41   41     Si   14  --   1.98946555E+01  1.03814318E+01 -4.79694349E-01  7.53700286E-01
  42   42   42     Si   14  --   1.99569546E+01  1.04772105E+01 -3.97559481E-01  7.49785500E-01
  43   43   43     Si   14  --   2.00371642E+01  1.10422651E+01 -8.00647266E-01  7.55051082E-01
  44   44   44     Si   14  --   2.03438001E+01  1.04121138E+01 -2.10759573E-01  7.77061137E-01
  45   45   45     Si   14  --   2.03704435E+01  1.02482516E+01 -8.54046481E-02  7.77821148E-01
  46   46   46     Si   14  --   2.03466336E+01  1.04955985E+01 -6.01279430E-01  7.74911626E-01
  47   47   47     Si   14  --   2.00471406E+01  1.03033463E+01 -6.59807054E-02  7.66134227E-01
  48   48   48     Si   14  --   1.99715921E+01  1.05143955E+01 -7.32053568E-01  7.60682957E-01
  49   49   49     Ge   32  --   5.41242133E+01  2.82176963E+01  1.30261735E-01  1.15038538E+01
  50   50   50     Ge   32  --   5.42274502E+01  2.99588083E+01  6.65890277E-01  1.15095493E+01
  51   51   51     Ge   32  --   5.25022833E+01  2.82051297E+01 -5.16147307E-02  1.14477453E+01
  52   52   52     Ge   32  --   5.28528309E+01  2.82651503E+01  1.54518521E-01  1.14746278E+01
  53   53   53     Sn   50  --   1.71478622E+02  4.62962207E+01  1.93896686E-01  1.25227157E+01
  54   54   54     Sn   50  --   1.75171663E+02  4.64697390E+01  2.81592987E-01  1.25233668E+01
  55   55   55     Sn   50  --   1.70766758E+02  4.65216028E+01  1.37751093E-01  1.25222633E+01
  56   56   56     Sn   50  --   1.65473101E+02  4.73917883E+01  1.36605556E-01  1.25197649E+01
------------------------------------------------------------------------------------------------
  Sum                            5.34135584E+03  7.71282778E+02 -4.33728053E-12  3.75999996E+02
```

critic2 took 6.3 s, reading the grids included, with 16 threads (Intel(R) Xeon(R) Processor @ 2.80GHz).

Then they were found with those settings in the hybrid HSE06.

```
       N       E                     dE             d eps       ncg     rms          rms(c)
DAV:   1    -0.503889223122E+03   -0.50389E+03   -0.64980E+00  1488   0.223E+01    0.524E+00
DAV:   2    -0.504047138705E+03   -0.15792E+00   -0.13401E+00  1576   0.630E+00    0.382E+00
DAV:   3    -0.504049445336E+03   -0.23066E-02   -0.86358E-02  1664   0.219E+00    0.317E+00
DAV:   4    -0.504048861994E+03    0.58334E-03   -0.20258E-02  1424   0.832E-01    0.247E+00
DAV:   5    -0.504048828590E+03    0.33404E-04   -0.30770E-03   696   0.440E-01    0.188E+00
DAV:   6    -0.504048637484E+03    0.19111E-03   -0.14449E-03   552   0.567E-01    0.143E+00
DAV:   7    -0.504048529656E+03    0.10783E-03   -0.13332E-03   536   0.437E-01    0.108E+00
DAV:   8    -0.504048526857E+03    0.27986E-05   -0.13394E-03   488   0.609E-01    0.819E-01
DAV:   9    -0.504048667983E+03   -0.14113E-03   -0.22362E-03   536   0.483E-01    0.637E-01
DAV:  10    -0.504048810778E+03   -0.14279E-03   -0.15095E-03   528   0.579E-01    0.491E-01
DAV:  11    -0.504048945239E+03   -0.13446E-03   -0.12875E-03   504   0.441E-01    0.384E-01
DAV:  12    -0.504049058019E+03   -0.11278E-03   -0.10097E-03   464   0.519E-01    0.295E-01
DAV:  13    -0.504049159600E+03   -0.10158E-03   -0.92359E-04   488   0.409E-01    0.227E-01
DAV:  14    -0.504049252246E+03   -0.92646E-04   -0.82446E-04   464   0.460E-01
   1 F= -.50404925E+03 E0= -.50404925E+03  d E =-.700761E-22
```

```
* Integrated atomic properties
# Integrable properties 1 to 4
# Id   cp   ncp   Name  Z   mult     Volume            Pop             Lap          electrons
  1    1    1      O    8   --   1.19729015E+02  9.68337984E+00  3.68877183E-02  7.63391952E+00
  2    2    2      O    8   --   1.33002040E+02  9.59272126E+00 -1.10440620E-01  7.62156455E+00
  3    3    3      O    8   --   1.14468747E+02  9.58485927E+00 -4.04500191E-01  7.61875350E+00
  4    4    4      O    8   --   1.13845120E+02  9.50912415E+00  5.93315851E-01  7.46451675E+00
  5    5    5      O    8   --   1.18200494E+02  9.94750845E+00  2.11704318E-01  7.61791546E+00
  6    6    6      O    8   --   1.18436233E+02  9.65046221E+00  4.68529268E-01  7.61780957E+00
  7    7    7      O    8   --   1.20453095E+02  9.67323736E+00 -5.08932789E-02  7.63351337E+00
  8    8    8      O    8   --   1.32969323E+02  9.56292141E+00  1.41656548E-02  7.62042144E+00
  9    9    9      O    8   --   1.13945486E+02  9.44496659E+00  1.72872847E-01  7.46132656E+00
  10   10   10     O    8   --   1.17814404E+02  9.59766934E+00 -3.43047782E-02  7.62760147E+00
  11   11   11     O    8   --   1.18035168E+02  9.68983967E+00  3.75957849E-01  7.62280345E+00
  12   12   12     O    8   --   1.13620262E+02  9.59307660E+00  2.92185947E-03  7.46291105E+00
  13   13   13     O    8   --   1.27189421E+02  9.60680054E+00 -5.31618713E-02  7.62242293E+00
  14   14   14     O    8   --   1.28841323E+02  9.62203225E+00  5.04553657E-01  7.62594672E+00
  15   15   15     O    8   --   1.01831970E+02  9.64608798E+00 -1.74139181E-01  7.51498800E+00
  16   16   16     O    8   --   1.01598590E+02  9.58825627E+00 -1.61426739E-01  7.51546978E+00
  17   17   17     O    8   --   1.15906736E+02  9.17849720E+00 -2.40255062E-01  7.28898234E+00
  18   18   18     O    8   --   1.22774325E+02  9.51556317E+00 -4.91270914E-01  7.50970225E+00
  19   19   19     O    8   --   1.13409160E+02  9.23967359E+00 -2.07460380E-01  7.29607570E+00
  20   20   20     O    8   --   1.27466636E+02  9.38813818E+00  1.62020341E-02  7.44502207E+00
  21   21   21     O    8   --   1.08033002E+02  9.47649441E+00  6.77699174E-02  7.45078265E+00
  22   22   22     O    8   --   1.13329928E+02  9.58541537E+00  1.48584947E-01  7.62611799E+00
  23   23   23     O    8   --   1.09068701E+02  9.47740590E+00 -4.00949966E-02  7.44847580E+00
  24   24   24     O    8   --   1.11135379E+02  9.43860211E+00 -4.75814769E-02  7.44777798E+00
  25   25   25     O    8   --   1.15845004E+02  9.42807283E+00  3.17299807E-03  7.47373083E+00
  26   26   26     O    8   --   1.26162301E+02  9.32981388E+00 -7.77793074E-02  7.25918629E+00
  27   27   27     O    8   --   1.07348495E+02  9.39955810E+00 -9.79095575E-02  7.44685389E+00
  28   28   28     O    8   --   1.11221540E+02  9.85308953E+00  3.87737059E-01  7.62547181E+00
  29   29   29     O    8   --   1.14567380E+02  9.57834398E+00  3.97152853E-01  7.62067342E+00
  30   30   30     O    8   --   1.16608824E+02  9.54647058E+00  1.32643140E-01  7.62002613E+00
  31   31   31     O    8   --   1.25463460E+02  9.44492521E+00 -2.26223450E-01  7.45950126E+00
  32   32   32     O    8   --   1.25082963E+02  9.56082570E+00  9.88085523E-01  7.62492497E+00
  33   33   33     O    8   --   1.00750813E+02  9.56773622E+00  9.90658728E-02  7.51284221E+00
  34   34   34     O    8   --   1.00500334E+02  9.31507343E+00 -2.01442723E-01  7.32294061E+00
  35   35   35     O    8   --   1.25250082E+02  9.41748766E+00 -2.57639424E-01  7.50769019E+00
  36   36   36     O    8   --   1.21778003E+02  9.47667655E+00 -3.99449475E-01  7.50779911E+00
  37   37   37     Si   14  --   2.05747690E+01  1.16095742E+01  5.41319316E-01  7.89476417E-01
  38   38   38     Si   14  --   2.03949914E+01  1.01160596E+01  1.71276682E-01  7.80891324E-01
  39   39   39     Si   14  --   2.03378818E+01  1.05430987E+01  8.43200430E-02  7.78794922E-01
  40   40   40     Si   14  --   2.02621836E+01  1.06456460E+01 -3.68180812E-01  7.80895963E-01
  41   41   41     Si   14  --   2.01333346E+01  1.03983223E+01 -4.87863710E-01  7.69904838E-01
  42   42   42     Si   14  --   2.01925447E+01  1.04940177E+01 -3.93653476E-01  7.65893080E-01
  43   43   43     Si   14  --   2.02699418E+01  1.10590455E+01 -8.01635533E-01  7.71166842E-01
  44   44   44     Si   14  --   2.05848525E+01  1.04293757E+01 -2.14295519E-01  7.93749966E-01
  45   45   45     Si   14  --   2.06114125E+01  1.02654575E+01 -8.94876737E-02  7.94494474E-01
  46   46   46     Si   14  --   2.05811803E+01  1.05127144E+01 -5.91179767E-01  7.91488390E-01
  47   47   47     Si   14  --   2.02782767E+01  1.03201454E+01 -5.60712597E-02  7.82379975E-01
  48   48   48     Si   14  --   2.02010920E+01  1.05311567E+01 -7.28653853E-01  7.76844013E-01
  49   49   49     Ge   32  --   5.32861681E+01  2.81926761E+01  1.36480109E-01  1.14786123E+01
  50   50   50     Ge   32  --   5.33414930E+01  2.99328796E+01  6.69204772E-01  1.14834691E+01
  51   51   51     Ge   32  --   5.17406742E+01  2.81822809E+01 -6.60144604E-02  1.14245189E+01
  52   52   52     Ge   32  --   5.20427569E+01  2.82404643E+01  1.33087372E-01  1.14497081E+01
  53   53   53     Sn   50  --   1.70998537E+02  4.62760466E+01  1.88870996E-01  1.25033116E+01
  54   54   54     Sn   50  --   1.74668440E+02  4.64497045E+01  2.65439727E-01  1.25042206E+01
  55   55   55     Sn   50  --   1.70246969E+02  4.65018369E+01  1.35449929E-01  1.25033755E+01
  56   56   56     Sn   50  --   1.64924585E+02  4.73716845E+01  1.26237175E-01  1.25003383E+01
------------------------------------------------------------------------------------------------
  Sum                            5.34135584E+03  7.71282994E+02 -2.59411936E-12  3.75999996E+02
```

The error bar is the root of the sum of the squares of the two changes in each element's mean. It covers the settings and the choice between these two functionals, and not the choice of how to divide space.

| Element | First run (e) | Lighter settings (e) | HSE06 (e) | ± |
| --- | --- | --- | --- | --- |
| Si | +3.244 | +3.235 | +3.219 | 0.019 |
| Sn | +1.477 | +1.478 | +1.497 | 0.019 |
| Ge | +2.522 | +2.516 | +2.541 | 0.026 |
| O | -1.526 | -1.522 | -1.522 | 0.004 |

Hirshfeld's rule divides space otherwise. It shares the density at each point among the atoms in proportion to their free, neutral densities, and usually gives smaller charges. Here it was applied to the smooth valence density of the first run.

```
* Integrated atomic properties
# Integrable properties 1 to 4
# Id   cp   ncp   Name  Z   mult     Volume            Pop             Lap          electrons
  1    1    1      O    8   --   6.12861310E+01  8.27625751E+00 -3.01896508E+00  6.25160985E+00
  2    2    2      O    8   --   6.76953339E+01  8.32550899E+00 -2.95212434E+00  6.25344366E+00
  3    3    3      O    8   --   6.11971389E+01  8.26152579E+00 -2.95743321E+00  6.25126550E+00
  4    4    4      O    8   --   6.32085941E+01  8.29508302E+00 -2.62177446E+00  6.29179737E+00
  5    5    5      O    8   --   6.21509156E+01  8.28486069E+00 -2.96412273E+00  6.24676986E+00
  6    6    6      O    8   --   6.18691108E+01  8.34978274E+00 -2.98373469E+00  6.24472346E+00
  7    7    7      O    8   --   6.12818097E+01  8.29056197E+00 -3.02730005E+00  6.25019546E+00
  8    8    8      O    8   --   6.79248306E+01  8.34029958E+00 -2.94942559E+00  6.25347251E+00
  9    9    9      O    8   --   6.33627882E+01  8.25509357E+00 -2.57447364E+00  6.29822720E+00
  10   10   10     O    8   --   6.17856413E+01  8.27299976E+00 -2.98799587E+00  6.25077881E+00
  11   11   11     O    8   --   6.26167414E+01  8.27424188E+00 -2.96532434E+00  6.24890098E+00
  12   12   12     O    8   --   6.33403587E+01  8.26247448E+00 -2.58332648E+00  6.29452291E+00
  13   13   13     O    8   --   6.56309906E+01  8.30540472E+00 -2.96288005E+00  6.24879360E+00
  14   14   14     O    8   --   6.55454237E+01  8.30988990E+00 -2.97892999E+00  6.24884902E+00
  15   15   15     O    8   --   5.64250070E+01  8.37558518E+00 -2.85189577E+00  6.30100415E+00
  16   16   16     O    8   --   5.62293594E+01  8.38769589E+00 -2.85984175E+00  6.29984520E+00
  17   17   17     O    8   --   6.67487449E+01  8.32653404E+00 -2.14482619E+00  6.37393577E+00
  18   18   18     O    8   --   6.62124637E+01  8.34127632E+00 -2.57982972E+00  6.33518632E+00
  19   19   19     O    8   --   6.47665842E+01  8.27910372E+00 -2.23645151E+00  6.33992305E+00
  20   20   20     O    8   --   7.01963235E+01  8.33594120E+00 -2.52544389E+00  6.29743531E+00
  21   21   21     O    8   --   6.12050355E+01  8.29477469E+00 -2.57716495E+00  6.29765566E+00
  22   22   22     O    8   --   6.04988761E+01  8.29873327E+00 -3.00091925E+00  6.24987303E+00
  23   23   23     O    8   --   6.16906890E+01  8.26771467E+00 -2.56164292E+00  6.29198809E+00
  24   24   24     O    8   --   6.23500025E+01  8.29229726E+00 -2.56721083E+00  6.29230726E+00
  25   25   25     O    8   --   6.25777319E+01  8.32881466E+00 -2.64868334E+00  6.29810823E+00
  26   26   26     O    8   --   7.28020443E+01  8.28321322E+00 -2.11057430E+00  6.33630447E+00
  27   27   27     O    8   --   6.11125725E+01  8.33729558E+00 -2.58200491E+00  6.29632666E+00
  28   28   28     O    8   --   5.95165980E+01  8.26185519E+00 -2.99775616E+00  6.24800095E+00
  29   29   29     O    8   --   6.18755949E+01  8.25954308E+00 -2.94846621E+00  6.24805908E+00
  30   30   30     O    8   --   6.29247492E+01  8.35685592E+00 -2.95668940E+00  6.24760432E+00
  31   31   31     O    8   --   6.82034560E+01  8.30311449E+00 -2.55922934E+00  6.29753569E+00
  32   32   32     O    8   --   6.50726706E+01  8.33475608E+00 -2.97413911E+00  6.24932195E+00
  33   33   33     O    8   --   5.58410017E+01  8.29325357E+00 -2.84009120E+00  6.29885691E+00
  34   34   34     O    8   --   5.78903385E+01  8.30606280E+00 -2.45464290E+00  6.33673742E+00
  35   35   35     O    8   --   6.71206179E+01  8.32568273E+00 -2.57064835E+00  6.33253656E+00
  36   36   36     O    8   --   6.60303094E+01  8.36244743E+00 -2.57546255E+00  6.33242190E+00
  37   37   37     Si   14  --   1.30518920E+02  1.33900185E+01  5.81965507E+00  3.56269878E+00
  38   38   38     Si   14  --   1.35195151E+02  1.33014164E+01  5.83600112E+00  3.54696239E+00
  39   39   39     Si   14  --   1.36580008E+02  1.33920048E+01  5.83164495E+00  3.54716477E+00
  40   40   40     Si   14  --   1.32712861E+02  1.32542287E+01  5.91721740E+00  3.55278662E+00
  41   41   41     Si   14  --   1.35594678E+02  1.33075916E+01  5.87968267E+00  3.52072848E+00
  42   42   42     Si   14  --   1.37533829E+02  1.31516013E+01  5.92060717E+00  3.51111115E+00
  43   43   43     Si   14  --   1.37332785E+02  1.32061544E+01  5.92912805E+00  3.52628934E+00
  44   44   44     Si   14  --   1.27056310E+02  1.34025551E+01  5.84696875E+00  3.58060508E+00
  45   45   45     Si   14  --   1.28320222E+02  1.33767187E+01  5.86453872E+00  3.57873896E+00
  46   46   46     Si   14  --   1.31832379E+02  1.33739593E+01  5.86196954E+00  3.57574770E+00
  47   47   47     Si   14  --   1.30075344E+02  1.33622650E+01  5.90554317E+00  3.55487929E+00
  48   48   48     Si   14  --   1.29023548E+02  1.31406163E+01  5.90764293E+00  3.53966974E+00
  49   49   49     Ge   32  --   1.41882371E+02  3.07407666E+01  4.05291405E+00  1.33118874E+01
  50   50   50     Ge   32  --   1.47008923E+02  3.10731907E+01  4.08490834E+00  1.33275755E+01
  51   51   51     Ge   32  --   1.44245051E+02  2.98408614E+01  4.20232760E+00  1.32592121E+01
  52   52   52     Ge   32  --   1.43533454E+02  3.00016510E+01  4.21471134E+00  1.32937894E+01
  53   53   53     Sn   50  --   2.23717784E+02  4.79826180E+01  2.87688987E+00  1.34889777E+01
  54   54   54     Sn   50  --   2.29332387E+02  4.81114466E+01  2.87060233E+00  1.34892106E+01
  55   55   55     Sn   50  --   2.25133397E+02  4.82120049E+01  2.90028154E+00  1.34978132E+01
  56   56   56     Sn   50  --   2.18539861E+02  4.98565780E+01  2.92819047E+00  1.34998379E+01
------------------------------------------------------------------------------------------------
  Sum                            5.34135584E+03  7.74534783E+02  7.30326910E-11  3.76000004E+02
```

critic2 took 18.9 s, reading the grids included, with 16 threads (Intel(R) Xeon(R) Processor).

| Element | Valence | Mean N | Hirshfeld charge (e) | Bader charge (e) |
| --- | --- | --- | --- | --- |
| Si | 4 | 3.550 | +0.450 | +3.244 |
| Sn | 14 | 13.494 | +0.506 | +1.477 |
| Ge | 14 | 13.298 | +0.702 | +2.522 |
| O | 6 | 6.284 | -0.284 | -1.526 |

The nominal charges are oxidation states that were assumed with the composition, and not calculated, so they need not be this structure's. Against them the mean Bader charges are Si +3.24 for +4 (81%), Sn +1.48 for +2 (74%), Ge +2.52 for +4 (63%) and O -1.53 for -2 (76%).

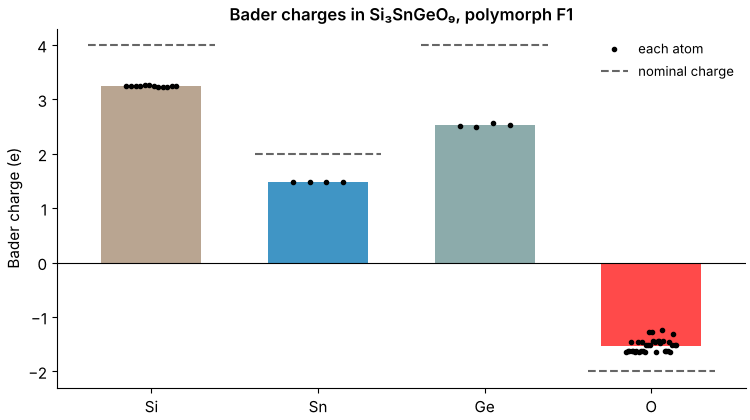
Ordering F1-28 (P1). The Bader charge of each atom (dots) and each element's mean (bars), with the assumed nominal charges (dashed).

Neighbours are pairs with no third atom in the sphere that they span, and within 1.2 times either atom's nearest distance, with each distance scaled by the two covalent radii. A contact with under a fifth of the density of the densest one between the same elements is left out, as is one whose line dips twice. Along each pair's straight line the density of all electrons was interpolated, and its least value found. That lies close to the bond critical point of an unbent bond. It is low where closed shells touch, and higher where electrons are shared. Its place divides the distance into two radii.

| Pair | Distance (Å) | In the cell | Least density (e/Å³) | First radius (Å) | Second radius (Å) |
| --- | --- | --- | --- | --- | --- |
| Ge1–O17 | 1.705 | 1 | 1.201 | 0.82 | 0.89 |
| Ge3–O21 | 1.731 | 1 | 1.120 | 0.83 | 0.90 |
| Ge3–O23 | 1.733 | 1 | 1.111 | 0.83 | 0.90 |
| Ge4–O27 | 1.734 | 1 | 1.113 | 0.83 | 0.90 |
| Ge4–O24 | 1.734 | 1 | 1.109 | 0.83 | 0.90 |
| Ge2–O34 | 1.740 | 1 | 1.110 | 0.84 | 0.90 |
| Ge2–O31 | 1.740 | 1 | 1.089 | 0.84 | 0.90 |
| Ge1–O12 | 1.752 | 1 | 1.065 | 0.84 | 0.91 |
| Ge2–O26 | 1.752 | 1 | 1.075 | 0.84 | 0.91 |
| Ge3–O20 | 1.753 | 1 | 1.069 | 0.84 | 0.91 |
| Ge3–O25 | 1.754 | 1 | 1.055 | 0.84 | 0.91 |
| Ge2–O19 | 1.755 | 1 | 1.061 | 0.84 | 0.91 |
| Ge4–O26 | 1.756 | 1 | 1.065 | 0.84 | 0.91 |
| Ge1–O9 | 1.757 | 1 | 1.046 | 0.84 | 0.91 |
| Ge4–O19 | 1.757 | 1 | 1.054 | 0.84 | 0.91 |
| Ge1–O4 | 1.772 | 1 | 1.022 | 0.85 | 0.92 |
| Si9–O35 | 1.582 | 1 | 1.192 | 0.66 | 0.92 |
| Si8–O36 | 1.583 | 1 | 1.190 | 0.66 | 0.92 |
| Si1–O18 | 1.586 | 1 | 1.184 | 0.67 | 0.92 |
| Si7–O6 | 1.607 | 1 | 1.096 | 0.67 | 0.93 |
| Si6–O5 | 1.609 | 1 | 1.091 | 0.68 | 0.93 |
| Si5–O14 | 1.611 | 1 | 1.083 | 0.68 | 0.93 |
| Si6–O3 | 1.611 | 1 | 1.096 | 0.68 | 0.93 |
| Si5–O6 | 1.612 | 1 | 1.079 | 0.68 | 0.93 |
| Si7–O9 | 1.612 | 1 | 1.100 | 0.68 | 0.93 |
| Si4–O13 | 1.613 | 1 | 1.083 | 0.68 | 0.94 |
| Si3–O14 | 1.614 | 1 | 1.073 | 0.68 | 0.94 |
| Si11–O30 | 1.614 | 1 | 1.092 | 0.68 | 0.94 |
| Si4–O5 | 1.615 | 1 | 1.071 | 0.68 | 0.94 |
| Si12–O32 | 1.615 | 1 | 1.075 | 0.68 | 0.94 |
| Si2–O13 | 1.616 | 1 | 1.071 | 0.68 | 0.94 |
| Si12–O29 | 1.617 | 1 | 1.083 | 0.68 | 0.94 |
| Si5–O11 | 1.618 | 1 | 1.080 | 0.68 | 0.94 |
| Si10–O32 | 1.619 | 1 | 1.063 | 0.68 | 0.94 |
| Si11–O31 | 1.619 | 1 | 1.072 | 0.68 | 0.94 |
| Si11–O23 | 1.619 | 1 | 1.067 | 0.68 | 0.94 |
| Si5–O10 | 1.620 | 1 | 1.079 | 0.68 | 0.94 |
| Si12–O28 | 1.620 | 1 | 1.079 | 0.68 | 0.94 |
| Si3–O15 | 1.621 | 1 | 1.095 | 0.66 | 0.96 |
| Si3–O7 | 1.621 | 1 | 1.053 | 0.68 | 0.94 |
| Si10–O33 | 1.621 | 1 | 1.093 | 0.68 | 0.94 |
| Si2–O16 | 1.622 | 1 | 1.091 | 0.68 | 0.94 |
| Si4–O12 | 1.622 | 1 | 1.075 | 0.68 | 0.94 |
| Si2–O1 | 1.623 | 1 | 1.048 | 0.68 | 0.94 |
| Si3–O2 | 1.623 | 1 | 1.058 | 0.68 | 0.94 |
| Si11–O22 | 1.623 | 1 | 1.071 | 0.68 | 0.94 |
| Si6–O2 | 1.624 | 1 | 1.057 | 0.68 | 0.94 |
| Si9–O30 | 1.624 | 1 | 1.057 | 0.68 | 0.94 |
| Si12–O24 | 1.624 | 1 | 1.054 | 0.68 | 0.94 |
| Si2–O8 | 1.626 | 1 | 1.054 | 0.68 | 0.94 |
| Si4–O4 | 1.627 | 1 | 1.068 | 0.67 | 0.96 |
| Si6–O7 | 1.627 | 1 | 1.034 | 0.68 | 0.94 |
| Si7–O8 | 1.627 | 1 | 1.052 | 0.68 | 0.94 |
| Si8–O29 | 1.628 | 1 | 1.048 | 0.67 | 0.96 |
| Si1–O11 | 1.629 | 1 | 1.044 | 0.67 | 0.96 |
| Si7–O1 | 1.629 | 1 | 1.031 | 0.68 | 0.94 |
| Si10–O25 | 1.629 | 1 | 1.040 | 0.68 | 0.94 |
| Si10–O20 | 1.632 | 1 | 1.048 | 0.67 | 0.96 |
| Si1–O3 | 1.634 | 1 | 1.024 | 0.67 | 0.96 |
| Si8–O21 | 1.636 | 1 | 1.020 | 0.67 | 0.97 |
| Si1–O10 | 1.641 | 1 | 1.014 | 0.67 | 0.97 |
| Si9–O27 | 1.641 | 1 | 1.010 | 0.67 | 0.97 |
| Si8–O28 | 1.643 | 1 | 1.010 | 0.67 | 0.97 |
| Si9–O22 | 1.648 | 1 | 0.997 | 0.68 | 0.97 |
| Sn2–O35 | 2.028 | 1 | 0.695 | 1.03 | 0.99 |
| Sn1–O36 | 2.034 | 1 | 0.689 | 1.04 | 1.00 |
| Sn3–O18 | 2.037 | 1 | 0.684 | 1.04 | 1.00 |
| Sn4–O17 | 2.050 | 1 | 0.665 | 1.05 | 1.00 |
| Sn3–O34 | 2.173 | 1 | 0.502 | 1.11 | 1.06 |
| Sn4–O33 | 2.180 | 1 | 0.497 | 1.11 | 1.07 |
| Sn1–O16 | 2.190 | 1 | 0.487 | 1.12 | 1.07 |
| Sn2–O15 | 2.200 | 1 | 0.476 | 1.12 | 1.08 |
| Sn2–O34 | 2.223 | 1 | 0.456 | 1.13 | 1.09 |
| Sn3–O15 | 2.229 | 1 | 0.447 | 1.14 | 1.09 |
| Sn4–O16 | 2.229 | 1 | 0.446 | 1.14 | 1.09 |
| Sn1–O33 | 2.243 | 1 | 0.435 | 1.14 | 1.10 |

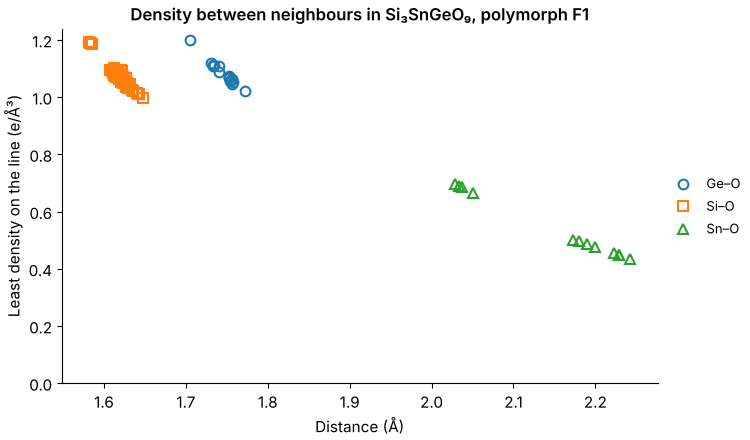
Ordering F1-28 (P1). The least electron density on the straight line between each pair of neighbours, against their distance.

This is the density in e/Å³ along the densest contact of each pair of elements, against the share of the way from the first atom to the second.

| Share | Ge–O, 1.71 Å | Si–O, 1.58 Å | Sn–O, 2.03 Å |
| --- | --- | --- | --- |
| 0.15 | 66.3 | 37.7 | 33.3 |
| 0.20 | 33.1 | 16.1 | 21.8 |
| 0.25 | 14.2 | 6.51 | 12 |
| 0.30 | 6.02 | 2.82 | 5.72 |
| 0.35 | 2.82 | 1.55 | 2.69 |
| 0.40 | 1.64 | 1.21 | 1.38 |
| 0.45 | 1.25 | 1.23 | 0.857 |
| 0.50 | 1.22 | 1.43 | 0.7 |
| 0.55 | 1.38 | 1.75 | 0.742 |
| 0.60 | 1.72 | 2.21 | 0.94 |
| 0.65 | 2.23 | 2.84 | 1.33 |
| 0.70 | 2.96 | 3.69 | 1.98 |
| 0.75 | 3.97 | 4.77 | 2.99 |
| 0.80 | 5.19 | 6.05 | 4.46 |
| 0.85 | 7.06 | 8.4 | 6.3 |

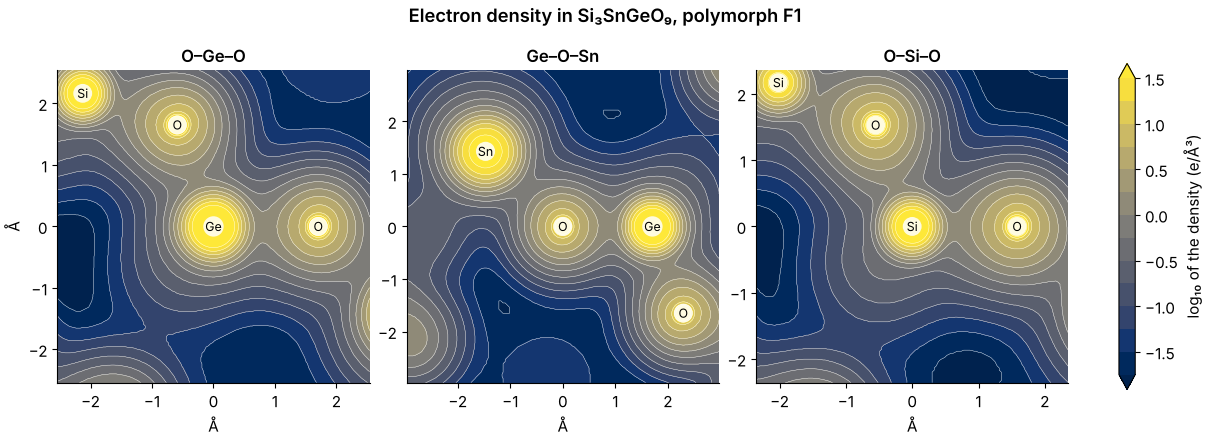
Ordering F1-28 (P1). The density of all electrons in planes through O–Ge–O, Ge–O–Sn and O–Si–O, with contours a quarter of a decade apart. Atoms within 0.35 Å of a plane are labelled.

The electron localisation function, ELF, is near 1 where electrons pair, 0.5 in a uniform gas, and near 0 between closed shells. It was found from the smooth valence orbitals on a grid of 30×50×120 points, so it is only qualitative near a nucleus, and means nothing inside the cores. These are its values along the same lines.

| Share | Ge–O | Si–O | Sn–O |
| --- | --- | --- | --- |
| 0.25 | 0.03 | 0.35 | 0.03 |
| 0.30 | 0.08 | 0.54 | 0.09 |
| 0.35 | 0.16 | 0.68 | 0.17 |
| 0.40 | 0.26 | 0.76 | 0.22 |
| 0.45 | 0.36 | 0.81 | 0.23 |
| 0.50 | 0.50 | 0.84 | 0.26 |
| 0.55 | 0.64 | 0.85 | 0.38 |
| 0.60 | 0.75 | 0.85 | 0.60 |
| 0.65 | 0.79 | 0.83 | 0.77 |
| 0.70 | 0.77 | 0.79 | 0.83 |
| 0.75 | 0.71 | 0.72 | 0.82 |

| Pair | Mean ELF where the density is least |
| --- | --- |
| Ge–O | 0.42 |
| Si–O | 0.80 |
| Sn–O | 0.23 |

Only the outer shell of Si counts in this ELF, which raises it beside that element even where a bond is ionic. A high value there doesn't show covalent bonding.

Its maxima above 0.6 that lie over 0.45 Å from every nucleus mark bonding pairs, lone pairs, or the closed outer shell of an anion or a cation. One this close to a heavy atom can lie inside its core. In a void with almost no density the function is unreliable. Those over 0.5 Å beyond the nearest atom's covalent radius aren't listed. This is the highest beside each site.

| Nearest site | ELF | Fractional position | Distance (Å) | Next nearest | Its distance (Å) |
| --- | --- | --- | --- | --- | --- |
| O26 | 0.89 | 0.500 0.120 0.025 | 0.56 | Ge4 | 2.06 |
| O20 | 0.88 | 0.567 0.840 0.983 | 0.63 | Si10 | 2.01 |
| O27 | 0.88 | 0.567 0.540 0.050 | 0.58 | Ge4 | 1.96 |
| O24 | 0.88 | 0.967 0.380 0.967 | 0.64 | Si12 | 1.99 |
| O12 | 0.88 | 0.100 0.220 0.692 | 0.66 | Si4 | 2.01 |
| O31 | 0.88 | 0.967 0.980 0.083 | 0.61 | Si11 | 1.99 |
| O23 | 0.88 | 0.033 0.620 0.025 | 0.61 | Ge3 | 1.96 |
| O9 | 0.88 | 0.633 0.040 0.550 | 0.61 | Si7 | 1.92 |
| O21 | 0.88 | 0.433 0.460 0.942 | 0.57 | Si8 | 1.95 |
| O19 | 0.88 | 0.000 0.340 0.133 | 0.56 | Ge2 | 2.05 |
| O4 | 0.88 | 0.633 0.340 0.617 | 0.62 | Ge1 | 1.95 |
| O17 | 0.88 | 0.700 0.080 0.750 | 0.62 | Ge1 | 2.02 |
| O29 | 0.88 | 0.967 0.280 0.808 | 0.64 | Si8 | 1.94 |
| O30 | 0.88 | 0.033 0.700 0.183 | 0.61 | Si11 | 1.92 |
| O25 | 0.88 | 0.000 0.680 0.867 | 0.58 | Si10 | 1.94 |
| O11 | 0.88 | 0.933 0.780 0.317 | 0.62 | Si5 | 1.89 |
| O8 | 0.88 | 0.500 0.640 0.533 | 0.59 | Si7 | 1.87 |
| O2 | 0.88 | 0.533 0.360 0.467 | 0.59 | Si3 | 1.87 |
| O3 | 0.87 | 0.367 0.960 0.450 | 0.62 | Si6 | 1.89 |
| O22 | 0.87 | 0.500 0.840 0.158 | 0.58 | Si9 | 1.92 |
| O28 | 0.87 | 0.467 0.140 0.850 | 0.62 | Si12 | 1.92 |
| O13 | 0.87 | 0.033 0.480 0.583 | 0.58 | Si2 | 1.87 |
| O10 | 0.87 | 0.400 0.660 0.375 | 0.62 | Si1 | 1.90 |
| O32 | 0.87 | 0.000 0.020 0.908 | 0.62 | Si12 | 1.90 |
| O6 | 0.87 | 0.933 0.860 0.475 | 0.62 | Si7 | 1.84 |
| O5 | 0.87 | 0.100 0.140 0.533 | 0.57 | Si4 | 1.85 |
| O34 | 0.87 | 0.500 0.240 0.183 | 0.57 | Ge2 | 1.95 |
| O14 | 0.87 | 0.967 0.520 0.417 | 0.57 | Si3 | 1.84 |
| O36 | 0.87 | 0.300 0.480 0.767 | 0.60 | Si8 | 1.93 |
| O7 | 0.87 | 0.000 0.180 0.375 | 0.60 | Si3 | 1.85 |
| O18 | 0.87 | 0.300 0.000 0.275 | 0.58 | Si1 | 1.95 |
| O1 | 0.87 | 0.033 0.840 0.625 | 0.65 | Si2 | 1.88 |
| O35 | 0.87 | 0.667 0.560 0.242 | 0.63 | Si9 | 1.97 |
| O15 | 0.86 | 0.700 0.320 0.292 | 0.64 | Si3 | 1.93 |
| O33 | 0.86 | 0.667 0.820 0.850 | 0.74 | Si10 | 0.89 |
| O16 | 0.86 | 0.333 0.680 0.708 | 0.57 | Si2 | 1.92 |
| Sn3 | 0.83 | 0.967 0.040 0.217 | 1.52 | O18 | 2.53 |
| Sn2 | 0.83 | 0.033 0.480 0.275 | 1.53 | O35 | 2.53 |
| Sn1 | 0.83 | 0.967 0.560 0.717 | 1.51 | O16 | 2.50 |
| Sn4 | 0.81 | 0.033 0.940 0.783 | 1.47 | O17 | 2.44 |

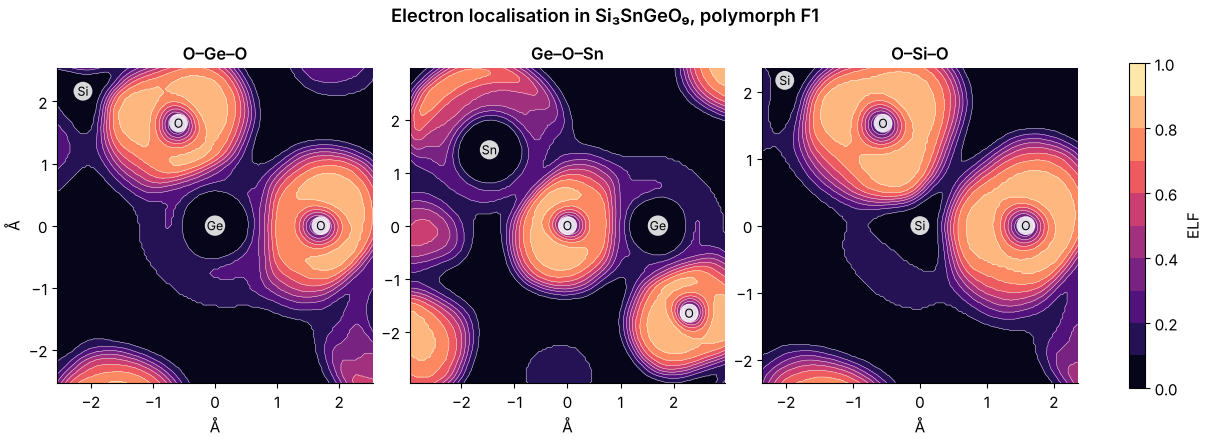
Ordering F1-28 (P1). The electron localisation function of the valence electrons in planes through O–Ge–O, Ge–O–Sn and O–Si–O. Atoms within 0.35 Å of a plane are labelled, and values inside their cores mean nothing. Any specks or ragged edges where the density is low are numerical noise.

VASP averages an electron's electrostatic energy in the smooth density over a small sphere round each nucleus. Between atoms of one element, a lower energy tends to bind the core electrons more tightly. It isn't a core level, which also feels exchange and correlation, and the true shape of the atom's own shells inside its sphere. So calculated core levels can split by more or less. These are VASP's values in eV, with the atoms in order of atomic number.

```
 average (electrostatic) potential at core
       1-121.5824       2-121.3864       3-121.2292       4-121.4562       5-121.4123
       6-121.3955       7-121.5540       8-121.3981       9-121.2311      10-121.3953
      11-121.3450      12-121.4067      13-121.4949      14-121.4940      15-121.0240
      16-121.0703      17-120.4736      18-120.2526      19-121.6795      20-121.4969
      21-121.3725      22-121.5071      23-121.5188      24-121.5492      25-121.6300
      26-121.6057      27-121.4138      28-121.4678      29-121.3851      30-121.3767
      31-121.6229      32-121.5895      33-121.1001      34-121.2815      35-120.3190
      36-120.2987      37 -89.0589      38 -89.4435      39 -89.4119      40 -89.4142
      41 -89.4370      42 -89.4895      43 -89.4520      44 -89.0844      45 -89.1191
      46 -89.4492      47 -89.4621      48 -89.5083      49 -36.8521      50 -37.1919
      51 -37.3000      52 -37.2542      53 -82.2719      54 -82.2724      55 -82.2399
      56 -82.2617
```

| Site | Energy at the core (eV) | Below the element's mean (eV) | Madelung potential of the Bader charges (V) | Of the nominal charges (V) |
| --- | --- | --- | --- | --- |
| Si1 | -89.059 | -0.30 | -38.49 | -48.22 |
| Si2 | -89.444 | +0.08 | -38.34 | -47.71 |
| Si3 | -89.412 | +0.05 | -38.50 | -47.99 |
| Si4 | -89.414 | +0.05 | -38.03 | -47.29 |
| Si5 | -89.437 | +0.08 | -38.63 | -47.66 |
| Si6 | -89.490 | +0.13 | -38.61 | -47.52 |
| Si7 | -89.452 | +0.09 | -38.25 | -47.31 |
| Si8 | -89.084 | -0.28 | -38.27 | -48.33 |
| Si9 | -89.119 | -0.24 | -38.25 | -48.28 |
| Si10 | -89.449 | +0.09 | -37.75 | -47.81 |
| Si11 | -89.462 | +0.10 | -37.78 | -47.25 |
| Si12 | -89.508 | +0.15 | -38.15 | -47.59 |
| Sn1 | -82.272 | +0.01 | -16.08 | -22.02 |
| Sn2 | -82.272 | +0.01 | -16.15 | -22.34 |
| Sn3 | -82.240 | -0.02 | -16.12 | -22.17 |
| Sn4 | -82.262 | 0.00 | -15.91 | -22.06 |
| Ge1 | -36.852 | -0.30 | -28.96 | -43.91 |
| Ge2 | -37.192 | +0.04 | -28.36 | -43.50 |
| Ge3 | -37.300 | +0.15 | -29.47 | -43.54 |
| Ge4 | -37.254 | +0.10 | -28.74 | -43.24 |
| O1 | -121.582 | +0.28 | +25.94 | +31.65 |
| O2 | -121.386 | +0.09 | +25.52 | +31.05 |
| O3 | -121.229 | -0.07 | +25.46 | +30.92 |
| O4 | -121.456 | +0.16 | +21.26 | +29.56 |
| O5 | -121.412 | +0.11 | +25.46 | +31.34 |
| O6 | -121.395 | +0.10 | +25.66 | +31.31 |
| O7 | -121.554 | +0.25 | +25.97 | +31.42 |
| O8 | -121.398 | +0.10 | +25.54 | +31.09 |
| O9 | -121.231 | -0.07 | +21.63 | +30.20 |
| O10 | -121.395 | +0.09 | +25.17 | +30.48 |
| O11 | -121.345 | +0.04 | +25.10 | +30.41 |
| O12 | -121.407 | +0.11 | +21.24 | +29.74 |
| O13 | -121.495 | +0.19 | +25.59 | +31.17 |
| O14 | -121.494 | +0.19 | +25.67 | +31.17 |
| O15 | -121.024 | -0.28 | +19.07 | +24.05 |
| O16 | -121.070 | -0.23 | +19.19 | +24.41 |
| O17 | -120.474 | -0.83 | +14.31 | +22.84 |
| O18 | -120.253 | -1.05 | +18.85 | +23.88 |
| O19 | -121.680 | +0.38 | +17.85 | +29.25 |
| O20 | -121.497 | +0.20 | +21.25 | +29.66 |
| O21 | -121.373 | +0.07 | +21.38 | +29.93 |
| O22 | -121.507 | +0.21 | +25.14 | +30.55 |
| O23 | -121.519 | +0.22 | +21.44 | +30.14 |
| O24 | -121.549 | +0.25 | +21.37 | +30.14 |
| O25 | -121.630 | +0.33 | +22.01 | +30.25 |
| O26 | -121.606 | +0.31 | +17.18 | +28.91 |
| O27 | -121.414 | +0.11 | +21.29 | +29.99 |
| O28 | -121.468 | +0.17 | +25.20 | +30.30 |
| O29 | -121.385 | +0.08 | +25.07 | +30.28 |
| O30 | -121.377 | +0.08 | +25.17 | +30.42 |
| O31 | -121.623 | +0.32 | +21.72 | +30.44 |
| O32 | -121.590 | +0.29 | +25.64 | +31.04 |
| O33 | -121.100 | -0.20 | +19.14 | +24.18 |
| O34 | -121.281 | -0.02 | +14.80 | +23.16 |
| O35 | -120.319 | -0.98 | +18.66 | +23.65 |
| O36 | -120.299 | -1.00 | +18.76 | +23.86 |

The Madelung potentials are Ewald sums over point charges at the other nuclei. A higher one binds electrons more tightly, but it leaves out the atom's own charge and the shapes of its neighbours, so it need not follow small shifts. Their energy, E = ½ Σ qV, is -27.75 eV per atom with the Bader charges and -46.89 with the nominal ones.

### Ordering F1-1 (P-1)

The cell has 56 atoms, and these vectors in Å, which fix the axes x, y and z and all fractional coordinates: a₁ = (4.9860, -0.0161, -0.0205); a₂ = (-0.3854, 8.1966, -0.0221); a₃ = (-0.9510, -1.8044, 19.3589). The density is that of r²SCAN+rVV10 in VASP at 600 eV, on a 4×2×1 mesh of k-points, and is tabulated on a grid of 72×120×288 points.

```
       N       E                     dE             d eps       ncg     rms          rms(c)
DAV:   1    -0.603809004253E+03   -0.60381E+03   -0.11162E+01  5488   0.289E+01    0.675E+00
DAV:   2    -0.603947282337E+03   -0.13828E+00   -0.16770E+00  5744   0.808E+00    0.673E+00
DAV:   3    -0.603956386450E+03   -0.91041E-02   -0.18360E-01  5752   0.219E+00    0.558E+00
DAV:   4    -0.603968259792E+03   -0.11873E-01   -0.23741E-01  5696   0.317E+00    0.181E+00
DAV:   5    -0.603961210140E+03    0.70497E-02   -0.31751E-02  5632   0.187E+00    0.797E-01
DAV:   6    -0.603961628258E+03   -0.41812E-03   -0.18014E-02  5744   0.703E-01    0.259E-01
DAV:   7    -0.603961481683E+03    0.14658E-03   -0.21951E-03  5760   0.397E-01    0.193E-01
DAV:   8    -0.603961487922E+03   -0.62394E-05   -0.76652E-04  5424   0.142E-01    0.113E-01
DAV:   9    -0.603961495507E+03   -0.75852E-05   -0.10390E-04  3008   0.151E-01
   1 F= -.60396150E+03 E0= -.60396150E+03  d E =-.712095E-22
```

This is critic2's table, with the atoms in order of atomic number. Volumes are in bohr³, each of 0.14818 Å³. The last column has the valence electrons in each basin, and the columns cp, ncp and mult, which label the sites, aren't used. Nor are Pop and Lap, the sums of the whole density and its Laplacian, which the cusps spoil.

```
* Integrated atomic properties
# Integrable properties 1 to 4
# Id   cp   ncp   Name  Z   mult     Volume            Pop             Lap          electrons
  1    1    1      O    8   --   1.20487419E+02  9.64421425E+00 -1.43576496E-01  7.64428390E+00
  2    2    2      O    8   --   1.33777466E+02  9.65098671E+00 -1.19617730E-01  7.63335190E+00
  3    3    3      O    8   --   1.14415234E+02  9.64152989E+00  3.39245652E-01  7.63283699E+00
  4    4    4      O    8   --   1.17360523E+02  9.61634432E+00 -7.97742729E-02  7.63827857E+00
  5    5    5      O    8   --   1.17728552E+02  9.71910913E+00  5.19752998E-02  7.63026723E+00
  6    6    5      O    8   --   1.17728552E+02  9.71910913E+00  5.19752998E-02  7.63026723E+00
  7    7    1      O    8   --   1.20487419E+02  9.64421425E+00 -1.43576496E-01  7.64428390E+00
  8    8    2      O    8   --   1.33777466E+02  9.65098671E+00 -1.19617730E-01  7.63335190E+00
  9    9    3      O    8   --   1.14415234E+02  9.64152989E+00  3.39245652E-01  7.63283699E+00
  10   10   4      O    8   --   1.17360523E+02  9.61634432E+00 -7.97742728E-02  7.63827857E+00
  11   11   6      O    8   --   1.17660484E+02  9.62267671E+00  1.42614454E-01  7.63383196E+00
  12   12   6      O    8   --   1.17660484E+02  9.62267671E+00  1.42614454E-01  7.63383196E+00
  13   13   7      O    8   --   1.29640138E+02  9.63194812E+00  1.40612083E-01  7.63785079E+00
  14   14   7      O    8   --   1.29640138E+02  9.63194812E+00  1.40612083E-01  7.63785079E+00
  15   15   8      O    8   --   1.01810321E+02  9.58146342E+00  4.84259005E-02  7.51406626E+00
  16   16   8      O    8   --   1.01810321E+02  9.58146342E+00  4.84259006E-02  7.51406626E+00
  17   17   9      O    8   --   1.21978319E+02  9.47589379E+00 -1.04675991E-01  7.51066061E+00
  18   18   9      O    8   --   1.21978319E+02  9.47589379E+00 -1.04675991E-01  7.51066061E+00
  19   19   10     O    8   --   1.12383926E+02  9.26064321E+00  7.67352822E-03  7.28507715E+00
  20   20   11     O    8   --   1.22881715E+02  9.23613142E+00 -5.03975190E-02  7.24576702E+00
  21   21   12     O    8   --   1.05189900E+02  9.48951883E+00 -3.00854931E-02  7.44924195E+00
  22   22   13     O    8   --   1.12055126E+02  9.72073289E+00 -3.43637094E-02  7.63606467E+00
  23   23   14     O    8   --   1.06369130E+02  9.41255672E+00 -1.16299946E-01  7.44731039E+00
  24   24   14     O    8   --   1.06369130E+02  9.41255672E+00 -1.16299946E-01  7.44731039E+00
  25   25   10     O    8   --   1.12383926E+02  9.26064321E+00  7.67352820E-03  7.28507715E+00
  26   26   11     O    8   --   1.22881715E+02  9.23613142E+00 -5.03975191E-02  7.24576702E+00
  27   27   12     O    8   --   1.05189900E+02  9.48951883E+00 -3.00854931E-02  7.44924195E+00
  28   28   13     O    8   --   1.12055126E+02  9.72073289E+00 -3.43637094E-02  7.63606467E+00
  29   29   15     O    8   --   1.16032407E+02  9.59785452E+00  1.14992189E-01  7.62981845E+00
  30   30   15     O    8   --   1.16032407E+02  9.59785452E+00  1.14992189E-01  7.62981845E+00
  31   31   16     O    8   --   1.23540565E+02  9.47420103E+00 -3.66076171E-02  7.45940514E+00
  32   32   16     O    8   --   1.23540565E+02  9.47420103E+00 -3.66076171E-02  7.45940514E+00
  33   33   17     O    8   --   1.00222868E+02  9.31206407E+00 -4.15216700E-02  7.31079906E+00
  34   34   17     O    8   --   1.00222868E+02  9.31206407E+00 -4.15216699E-02  7.31079906E+00
  35   35   18     O    8   --   1.24279532E+02  9.52540912E+00 -1.91148236E-01  7.50850461E+00
  36   36   18     O    8   --   1.24279532E+02  9.52540912E+00 -1.91148236E-01  7.50850461E+00
  37   37   19     Si   14  --   2.00105916E+01  1.05805727E+01 -1.42244232E-01  7.62505614E-01
  38   38   19     Si   14  --   2.00105916E+01  1.05805727E+01 -1.42244232E-01  7.62505614E-01
  39   39   20     Si   14  --   1.98421199E+01  1.06431232E+01 -2.55813878E-01  7.52861297E-01
  40   40   20     Si   14  --   1.98421199E+01  1.06431232E+01 -2.55813878E-01  7.52861297E-01
  41   41   21     Si   14  --   1.96329856E+01  1.03389049E+01  2.07078567E-01  7.45297210E-01
  42   42   21     Si   14  --   1.96329856E+01  1.03389049E+01  2.07078567E-01  7.45297210E-01
  43   43   22     Si   14  --   1.96357983E+01  1.07272322E+01 -2.06853048E-01  7.40647809E-01
  44   44   22     Si   14  --   1.96357983E+01  1.07272322E+01 -2.06853048E-01  7.40647809E-01
  45   45   23     Si   14  --   2.00714492E+01  1.04992057E+01 -6.56255537E-02  7.68214237E-01
  46   46   23     Si   14  --   2.00714492E+01  1.04992057E+01 -6.56255537E-02  7.68214237E-01
  47   47   24     Si   14  --   1.97837146E+01  1.05625151E+01  1.53084284E-01  7.58058994E-01
  48   48   24     Si   14  --   1.97837146E+01  1.05625151E+01  1.53084284E-01  7.58058994E-01
  49   49   25     Ge   32  --   5.41475967E+01  2.86401193E+01  1.13149510E-01  1.15043101E+01
  50   50   25     Ge   32  --   5.41475967E+01  2.86401193E+01  1.13149510E-01  1.15043101E+01
  51   51   26     Ge   32  --   5.22325451E+01  2.79693658E+01  5.36562051E-02  1.14708360E+01
  52   52   26     Ge   32  --   5.22325451E+01  2.79693658E+01  5.36562051E-02  1.14708360E+01
  53   53   27     Sn   50  --   1.74701770E+02  4.66108498E+01  4.17477120E-02  1.25256158E+01
  54   54   27     Sn   50  --   1.74701770E+02  4.66108498E+01  4.17477120E-02  1.25256158E+01
  55   55   28     Sn   50  --   1.70023371E+02  4.79074194E+01  2.04350008E-01  1.25242384E+01
  56   56   28     Sn   50  --   1.70023371E+02  4.79074194E+01  2.04350008E-01  1.25242384E+01
------------------------------------------------------------------------------------------------
  Sum                            5.33579113E+03  7.72185172E+02 -1.55536695E-11  3.76000004E+02
```

critic2 took 9.1 s, reading the grids included, with 16 threads (AMD EPYC).

The basins hold 376.000 of the cell's 376 valence electrons, and fill 790.68 of its 790.68 Å³. An atom's charge is the valence count that the calculation gives it, less the electrons N in its basin. Its radius is that of a sphere of the basin's volume.

| Site | Atoms | Fractional position | Valence | N | Charge (e) | Volume (Å³) | Radius (Å) |
| --- | --- | --- | --- | --- | --- | --- | --- |
| Si1 | 2 | 0.292 0.869 0.353 | 4 | 0.762 | +3.237 | 2.97 | 0.89 |
| Si2 | 2 | 0.261 0.664 0.609 | 4 | 0.753 | +3.247 | 2.94 | 0.89 |
| Si3 | 2 | 0.215 0.289 0.603 | 4 | 0.745 | +3.255 | 2.91 | 0.89 |
| Si4 | 2 | 0.250 0.176 0.449 | 4 | 0.741 | +3.259 | 2.91 | 0.89 |
| Si5 | 2 | 0.342 0.363 0.851 | 4 | 0.768 | +3.232 | 2.97 | 0.89 |
| Si6 | 2 | 0.164 0.787 0.103 | 4 | 0.758 | +3.242 | 2.93 | 0.89 |
| Sn1 | 2 | 0.701 0.587 0.743 | 14 | 12.526 | +1.474 | 25.89 | 1.84 |
| Sn2 | 2 | 0.691 0.065 0.246 | 14 | 12.524 | +1.476 | 25.19 | 1.82 |
| Ge1 | 2 | 0.254 0.161 0.104 | 14 | 11.504 | +2.496 | 8.02 | 1.24 |
| Ge2 | 2 | 0.256 0.664 0.952 | 14 | 11.471 | +2.529 | 7.74 | 1.23 |
| O1 | 2 | 0.011 0.780 0.598 | 6 | 7.644 | -1.644 | 17.85 | 1.62 |
| O2 | 2 | 0.504 0.306 0.444 | 6 | 7.633 | -1.633 | 19.82 | 1.68 |
| O3 | 2 | 0.332 0.995 0.423 | 6 | 7.633 | -1.633 | 16.95 | 1.59 |
| O4 | 2 | 0.522 0.285 0.633 | 6 | 7.638 | -1.638 | 17.39 | 1.61 |
| O5 | 2 | 0.170 0.184 0.528 | 6 | 7.630 | -1.630 | 17.45 | 1.61 |
| O6 | 2 | 0.982 0.794 0.345 | 6 | 7.634 | -1.634 | 17.44 | 1.61 |
| O7 | 2 | 0.146 0.476 0.595 | 6 | 7.638 | -1.638 | 19.21 | 1.66 |
| O8 | 2 | 0.615 0.292 0.313 | 6 | 7.514 | -1.514 | 15.09 | 1.53 |
| O9 | 2 | 0.633 0.044 0.714 | 6 | 7.511 | -1.511 | 18.08 | 1.63 |
| O10 | 2 | 0.006 0.307 0.108 | 6 | 7.285 | -1.285 | 16.65 | 1.58 |
| O11 | 2 | 0.515 0.819 0.960 | 6 | 7.246 | -1.246 | 18.21 | 1.63 |
| O12 | 2 | 0.392 0.481 0.923 | 6 | 7.449 | -1.449 | 15.59 | 1.55 |
| O13 | 2 | 0.470 0.792 0.136 | 6 | 7.636 | -1.636 | 16.60 | 1.58 |
| O14 | 2 | 0.119 0.665 0.033 | 6 | 7.447 | -1.447 | 15.76 | 1.56 |
| O15 | 2 | 0.034 0.287 0.843 | 6 | 7.630 | -1.630 | 17.19 | 1.60 |
| O16 | 2 | 0.087 0.969 0.087 | 6 | 7.459 | -1.459 | 18.31 | 1.63 |
| O17 | 2 | 0.589 0.800 0.813 | 6 | 7.311 | -1.311 | 14.85 | 1.52 |
| O18 | 2 | 0.589 0.549 0.215 | 6 | 7.508 | -1.508 | 18.42 | 1.64 |

For an error bar the charges were found again in r²SCAN with lighter settings: 500 eV, a 2×1×1 mesh, a grid of 60×100×240 points and no rVV10.

```
* Integrated atomic properties
# Integrable properties 1 to 4
# Id   cp   ncp   Name  Z   mult     Volume            Pop             Lap          electrons
  1    1    1      O    8   --   1.20375620E+02  9.61163056E+00 -2.01676728E-01  7.64038636E+00
  2    2    2      O    8   --   1.33643428E+02  9.57413917E+00  1.25124609E-02  7.62912638E+00
  3    3    3      O    8   --   1.14360332E+02  9.58024084E+00 -2.32141713E-02  7.62774629E+00
  4    4    4      O    8   --   1.17374288E+02  9.59937310E+00  7.39234770E-01  7.63422586E+00
  5    5    5      O    8   --   1.17684035E+02  9.63773003E+00  3.36714717E-01  7.62594742E+00
  6    6    5      O    8   --   1.17684035E+02  9.63773003E+00  3.36714717E-01  7.62594742E+00
  7    7    1      O    8   --   1.20375620E+02  9.61163056E+00 -2.01676728E-01  7.64038636E+00
  8    8    2      O    8   --   1.33643428E+02  9.57413917E+00  1.25124609E-02  7.62912638E+00
  9    9    3      O    8   --   1.14360332E+02  9.58024084E+00 -2.32141714E-02  7.62774629E+00
  10   10   4      O    8   --   1.17374288E+02  9.59937310E+00  7.39234770E-01  7.63422586E+00
  11   11   6      O    8   --   1.17637169E+02  9.64356807E+00 -3.72908406E-02  7.62977906E+00
  12   12   6      O    8   --   1.17637169E+02  9.64356807E+00 -3.72908407E-02  7.62977906E+00
  13   13   7      O    8   --   1.29224804E+02  9.62143943E+00  8.07956208E-01  7.63322016E+00
  14   14   7      O    8   --   1.29224804E+02  9.62143943E+00  8.07956208E-01  7.63322016E+00
  15   15   8      O    8   --   1.01737578E+02  9.70940457E+00 -3.42065873E-02  7.51160155E+00
  16   16   8      O    8   --   1.01737578E+02  9.70940457E+00 -3.42065872E-02  7.51160155E+00
  17   17   9      O    8   --   1.21821490E+02  9.48862967E+00 -1.33041990E-01  7.50751979E+00
  18   18   9      O    8   --   1.21821490E+02  9.48862967E+00 -1.33041990E-01  7.50751979E+00
  19   19   10     O    8   --   1.12278195E+02  9.23560255E+00 -3.95551733E-01  7.28255308E+00
  20   20   11     O    8   --   1.22649192E+02  9.29926097E+00  4.04156148E-01  7.24263719E+00
  21   21   12     O    8   --   1.05127996E+02  9.37987883E+00 -8.71153904E-02  7.44569428E+00
  22   22   13     O    8   --   1.12111921E+02  9.63483113E+00  4.48395251E-01  7.63235716E+00
  23   23   14     O    8   --   1.06301105E+02  9.42647841E+00 -1.62096351E-01  7.44420690E+00
  24   24   14     O    8   --   1.06301105E+02  9.42647841E+00 -1.62096351E-01  7.44420690E+00
  25   25   10     O    8   --   1.12278195E+02  9.23560255E+00 -3.95551733E-01  7.28255308E+00
  26   26   11     O    8   --   1.22649192E+02  9.29926097E+00  4.04156148E-01  7.24263719E+00
  27   27   12     O    8   --   1.05127996E+02  9.37987883E+00 -8.71153904E-02  7.44569428E+00
  28   28   13     O    8   --   1.12111921E+02  9.63483113E+00  4.48395251E-01  7.63235716E+00
  29   29   15     O    8   --   1.15934288E+02  9.68210750E+00 -2.38709782E-01  7.62600761E+00
  30   30   15     O    8   --   1.15934288E+02  9.68210750E+00 -2.38709782E-01  7.62600761E+00
  31   31   16     O    8   --   1.23333613E+02  9.63166938E+00  1.92558566E-01  7.45587733E+00
  32   32   16     O    8   --   1.23333613E+02  9.63166938E+00  1.92558566E-01  7.45587733E+00
  33   33   17     O    8   --   1.00188344E+02  9.35010472E+00 -3.75968024E-01  7.30892196E+00
  34   34   17     O    8   --   1.00188344E+02  9.35010472E+00 -3.75968024E-01  7.30892196E+00
  35   35   18     O    8   --   1.24105430E+02  9.49694511E+00 -4.59943808E-02  7.50529948E+00
  36   36   18     O    8   --   1.24105430E+02  9.49694511E+00 -4.59943808E-02  7.50529948E+00
  37   37   19     Si   14  --   2.02963198E+01  1.03215654E+01  1.67260187E-01  7.72294033E-01
  38   38   19     Si   14  --   2.02963198E+01  1.03215654E+01  1.67260187E-01  7.72294033E-01
  39   39   20     Si   14  --   2.01283715E+01  1.03678637E+01 -2.42584945E-01  7.62485762E-01
  40   40   20     Si   14  --   2.01283715E+01  1.03678637E+01 -2.42584945E-01  7.62485762E-01
  41   41   21     Si   14  --   1.99048834E+01  1.10349494E+01 -1.01393200E+00  7.53947045E-01
  42   42   21     Si   14  --   1.99048834E+01  1.10349494E+01 -1.01393200E+00  7.53947045E-01
  43   43   22     Si   14  --   1.99274511E+01  1.09076321E+01 -4.81642267E-01  7.49912184E-01
  44   44   22     Si   14  --   1.99274511E+01  1.09076321E+01 -4.81642267E-01  7.49912184E-01
  45   45   23     Si   14  --   2.03386583E+01  1.04151169E+01  3.69215237E-01  7.77491012E-01
  46   46   23     Si   14  --   2.03386583E+01  1.04151169E+01  3.69215237E-01  7.77491012E-01
  47   47   24     Si   14  --   2.00395424E+01  1.07647645E+01 -3.47850113E-01  7.66654720E-01
  48   48   24     Si   14  --   2.00395424E+01  1.07647645E+01 -3.47850113E-01  7.66654720E-01
  49   49   25     Ge   32  --   5.43091637E+01  3.22193971E+01  1.58420305E-01  1.15101556E+01
  50   50   25     Ge   32  --   5.43091637E+01  3.22193971E+01  1.58420305E-01  1.15101556E+01
  51   51   26     Ge   32  --   5.24006936E+01  2.78531681E+01  2.23205154E-02  1.14767697E+01
  52   52   26     Ge   32  --   5.24006936E+01  2.78531681E+01  2.23205154E-02  1.14767697E+01
  53   53   27     Sn   50  --   1.74660540E+02  4.71160042E+01  1.13536029E-01  1.25241353E+01
  54   54   27     Sn   50  --   1.74660540E+02  4.71160042E+01  1.13536029E-01  1.25241353E+01
  55   55   28     Sn   50  --   1.70001113E+02  4.58768123E+01  4.85949128E-02  1.25230435E+01
  56   56   28     Sn   50  --   1.70001113E+02  4.58768123E+01  4.85949127E-02  1.25230435E+01
------------------------------------------------------------------------------------------------
  Sum                            5.33579113E+03  7.76960615E+02  2.99592989E-12  3.75999993E+02
```

critic2 took 5.4 s, reading the grids included, with 16 threads (Intel(R) Xeon(R) Processor @ 2.80GHz).

Then they were found with those settings in the hybrid HSE06.

```
       N       E                     dE             d eps       ncg     rms          rms(c)
DAV:   1    -0.503951945443E+03   -0.50395E+03   -0.67980E+00  1432   0.224E+01    0.559E+00
DAV:   2    -0.504091235960E+03   -0.13929E+00   -0.11671E+00  1488   0.595E+00    0.381E+00
DAV:   3    -0.504095635759E+03   -0.43998E-02   -0.10424E-01  1600   0.214E+00    0.308E+00
DAV:   4    -0.504096121769E+03   -0.48601E-03   -0.22659E-02  1400   0.881E-01    0.238E+00
DAV:   5    -0.504096031003E+03    0.90766E-04   -0.18758E-03   512   0.480E-01    0.180E+00
DAV:   6    -0.504095850776E+03    0.18023E-03   -0.21853E-03   560   0.601E-01    0.137E+00
DAV:   7    -0.504095744015E+03    0.10676E-03   -0.13483E-03   472   0.480E-01    0.104E+00
DAV:   8    -0.504095752469E+03   -0.84536E-05   -0.15806E-03   504   0.617E-01    0.794E-01
DAV:   9    -0.504095907317E+03   -0.15485E-03   -0.24172E-03   536   0.503E-01    0.630E-01
DAV:  10    -0.504096033501E+03   -0.12618E-03   -0.13548E-03   496   0.545E-01    0.479E-01
DAV:  11    -0.504096166238E+03   -0.13274E-03   -0.13324E-03   488   0.473E-01    0.366E-01
DAV:  12    -0.504096273887E+03   -0.10765E-03   -0.99990E-04   472   0.490E-01    0.282E-01
DAV:  13    -0.504096366803E+03   -0.92915E-04   -0.87301E-04   472   0.429E-01    0.218E-01
DAV:  14    -0.504096452768E+03   -0.85965E-04   -0.79747E-04   472   0.438E-01
   1 F= -.50409645E+03 E0= -.50409645E+03  d E =-.112046E-14
```

```
* Integrated atomic properties
# Integrable properties 1 to 4
# Id   cp   ncp   Name  Z   mult     Volume            Pop             Lap          electrons
  1    1    1      O    8   --   1.20253145E+02  9.60475750E+00 -1.93670616E-01  7.63343846E+00
  2    2    2      O    8   --   1.33676636E+02  9.56659178E+00  9.63419923E-03  7.62146354E+00
  3    3    3      O    8   --   1.14218816E+02  9.57234015E+00 -2.73341589E-02  7.61954790E+00
  4    4    4      O    8   --   1.17285927E+02  9.59260823E+00  7.38000944E-01  7.62746259E+00
  5    5    5      O    8   --   1.17435368E+02  9.62944021E+00  3.50781399E-01  7.61733268E+00
  6    6    5      O    8   --   1.17435514E+02  9.62943895E+00  3.50784171E-01  7.61733387E+00
  7    7    1      O    8   --   1.20253132E+02  9.60475578E+00 -1.93674367E-01  7.63343760E+00
  8    8    2      O    8   --   1.33676395E+02  9.56658569E+00  9.63918865E-03  7.62145914E+00
  9    9    3      O    8   --   1.14219019E+02  9.57234510E+00 -2.73346976E-02  7.61955043E+00
  10   10   4      O    8   --   1.17285974E+02  9.59261349E+00  7.37993382E-01  7.62746332E+00
  11   11   6      O    8   --   1.17523656E+02  9.63659014E+00 -3.47082872E-02  7.62286522E+00
  12   12   6      O    8   --   1.17523528E+02  9.63658589E+00 -3.46807115E-02  7.62286311E+00
  13   13   7      O    8   --   1.29164253E+02  9.61398314E+00  8.23323950E-01  7.62578615E+00
  14   14   7      O    8   --   1.29164355E+02  9.61398576E+00  8.23323901E-01  7.62578484E+00
  15   15   8      O    8   --   1.01817176E+02  9.71282852E+00 -9.35536324E-03  7.51506221E+00
  16   16   8      O    8   --   1.01817334E+02  9.71283436E+00 -9.36109324E-03  7.51506861E+00
  17   17   9      O    8   --   1.21950887E+02  9.49081520E+00 -1.31140457E-01  7.50977842E+00
  18   18   9      O    8   --   1.21950634E+02  9.49079408E+00 -1.31144752E-01  7.50976736E+00
  19   19   10     O    8   --   1.12781337E+02  9.24805947E+00 -4.14938097E-01  7.29549574E+00
  20   20   11     O    8   --   1.23214365E+02  9.31195497E+00  3.21015844E-01  7.25599412E+00
  21   21   12     O    8   --   1.05245103E+02  9.38209042E+00 -7.60569908E-02  7.44809656E+00
  22   22   13     O    8   --   1.12020407E+02  9.62903617E+00  4.51545479E-01  7.62670642E+00
  23   23   14     O    8   --   1.06380659E+02  9.42848192E+00 -1.51708813E-01  7.44640382E+00
  24   24   14     O    8   --   1.06380512E+02  9.42848036E+00 -1.51702229E-01  7.44640259E+00
  25   25   10     O    8   --   1.12781314E+02  9.24805909E+00 -4.14946190E-01  7.29549464E+00
  26   26   11     O    8   --   1.23214491E+02  9.31195757E+00  3.21059803E-01  7.25599668E+00
  27   27   12     O    8   --   1.05245119E+02  9.38208937E+00 -7.60685139E-02  7.44809700E+00
  28   28   13     O    8   --   1.12020397E+02  9.62902952E+00  4.51541086E-01  7.62670143E+00
  29   29   15     O    8   --   1.15833312E+02  9.67579913E+00 -2.31356443E-01  7.61988403E+00
  30   30   15     O    8   --   1.15833391E+02  9.67580098E+00 -2.31337051E-01  7.61988599E+00
  31   31   16     O    8   --   1.23534739E+02  9.63359415E+00  2.56850755E-01  7.45842749E+00
  32   32   16     O    8   --   1.23534820E+02  9.63359371E+00  2.56803249E-01  7.45842691E+00
  33   33   17     O    8   --   1.00552679E+02  9.36375542E+00 -3.70288938E-01  7.32287478E+00
  34   34   17     O    8   --   1.00552540E+02  9.36375945E+00 -3.70287256E-01  7.32287409E+00
  35   35   18     O    8   --   1.24232434E+02  9.49861987E+00 -3.58805679E-02  7.50717313E+00
  36   36   18     O    8   --   1.24232972E+02  9.49863433E+00 -3.59306239E-02  7.50718642E+00
  37   37   19     Si   14  --   2.05447398E+01  1.03388893E+01  1.61648103E-01  7.88995713E-01
  38   38   19     Si   14  --   2.05446908E+01  1.03388759E+01  1.61654317E-01  7.88989564E-01
  39   39   20     Si   14  --   2.03709909E+01  1.03849899E+01 -2.36535807E-01  7.78972377E-01
  40   40   20     Si   14  --   2.03708777E+01  1.03849924E+01 -2.36531620E-01  7.78972929E-01
  41   41   21     Si   14  --   2.01418544E+01  1.10517723E+01 -1.03271303E+00  7.70045685E-01
  42   42   21     Si   14  --   2.01417726E+01  1.10517668E+01 -1.03270061E+00  7.70042393E-01
  43   43   22     Si   14  --   2.01614657E+01  1.09244643E+01 -4.84822287E-01  7.65982151E-01
  44   44   22     Si   14  --   2.01615747E+01  1.09244717E+01 -4.84817798E-01  7.65985802E-01
  45   45   23     Si   14  --   2.05781231E+01  1.04322745E+01  3.68113442E-01  7.94119186E-01
  46   46   23     Si   14  --   2.05779874E+01  1.04322663E+01  3.68110414E-01  7.94113638E-01
  47   47   24     Si   14  --   2.02680437E+01  1.07814762E+01 -3.40908717E-01  7.82826558E-01
  48   48   24     Si   14  --   2.02681867E+01  1.07814823E+01 -3.40907935E-01  7.82831000E-01
  49   49   25     Ge   32  --   5.34306893E+01  3.21935351E+01  1.48581773E-01  1.14840791E+01
  50   50   25     Ge   32  --   5.34308390E+01  3.21935364E+01  1.48590222E-01  1.14840827E+01
  51   51   26     Ge   32  --   5.16183159E+01  2.78284287E+01  1.77904520E-02  1.14518016E+01
  52   52   26     Ge   32  --   5.16182543E+01  2.78284311E+01  1.77910384E-02  1.14517979E+01
  53   53   27     Sn   50  --   1.74172147E+02  4.70958933E+01  6.81170464E-02  1.25051041E+01
  54   54   27     Sn   50  --   1.74173187E+02  4.70961505E+01  6.80817231E-02  1.25051233E+01
  55   55   28     Sn   50  --   1.69487768E+02  4.58573136E+01  5.60366064E-02  1.25042772E+01
  56   56   28     Sn   50  --   1.69487287E+02  4.58571408E+01  5.60315381E-02  1.25042630E+01
------------------------------------------------------------------------------------------------
  Sum                            5.33579113E+03  7.76960842E+02  9.81605075E-12  3.75999993E+02
```

The error bar is the root of the sum of the squares of the two changes in each element's mean. It covers the settings and the choice between these two functionals, and not the choice of how to divide space.

| Element | First run (e) | Lighter settings (e) | HSE06 (e) | ± |
| --- | --- | --- | --- | --- |
| Si | +3.245 | +3.236 | +3.220 | 0.019 |
| Sn | +1.475 | +1.476 | +1.495 | 0.019 |
| Ge | +2.512 | +2.506 | +2.532 | 0.026 |
| O | -1.525 | -1.521 | -1.521 | 0.004 |

Hirshfeld's rule divides space otherwise. It shares the density at each point among the atoms in proportion to their free, neutral densities, and usually gives smaller charges. Here it was applied to the smooth valence density of the first run.

```
* Integrated atomic properties
# Integrable properties 1 to 4
# Id   cp   ncp   Name  Z   mult     Volume            Pop             Lap          electrons
  1    1    1      O    8   --   6.12458693E+01  8.26947588E+00 -3.02215100E+00  6.25008713E+00
  2    2    2      O    8   --   6.78310753E+01  8.29032977E+00 -2.94314896E+00  6.25350495E+00
  3    3    3      O    8   --   6.10598985E+01  8.27974600E+00 -2.95999520E+00  6.25130534E+00
  4    4    4      O    8   --   6.15364800E+01  8.24723487E+00 -2.98406141E+00  6.25042972E+00
  5    5    5      O    8   --   6.15881684E+01  8.35437846E+00 -2.98510550E+00  6.24465628E+00
  6    6    5      O    8   --   6.15881684E+01  8.35437846E+00 -2.98510550E+00  6.24465628E+00
  7    7    1      O    8   --   6.12458693E+01  8.26947588E+00 -3.02215100E+00  6.25008713E+00
  8    8    2      O    8   --   6.78310753E+01  8.29032977E+00 -2.94314896E+00  6.25350495E+00
  9    9    3      O    8   --   6.10598985E+01  8.27974600E+00 -2.95999520E+00  6.25130534E+00
  10   10   4      O    8   --   6.15364800E+01  8.24723487E+00 -2.98406141E+00  6.25042972E+00
  11   11   6      O    8   --   6.24762256E+01  8.25685244E+00 -2.96164841E+00  6.24872445E+00
  12   12   6      O    8   --   6.24762256E+01  8.25685244E+00 -2.96164841E+00  6.24872445E+00
  13   13   7      O    8   --   6.57114726E+01  8.26381312E+00 -2.96895778E+00  6.24909875E+00
  14   14   7      O    8   --   6.57114726E+01  8.26381312E+00 -2.96895778E+00  6.24909875E+00
  15   15   8      O    8   --   5.64066153E+01  8.38060411E+00 -2.85234567E+00  6.30081194E+00
  16   16   8      O    8   --   5.64066153E+01  8.38060411E+00 -2.85234567E+00  6.30081194E+00
  17   17   9      O    8   --   6.59291592E+01  8.31433902E+00 -2.57378441E+00  6.33486940E+00
  18   18   9      O    8   --   6.59291592E+01  8.31433902E+00 -2.57378441E+00  6.33486940E+00
  19   19   10     O    8   --   6.45734649E+01  8.28535789E+00 -2.24008262E+00  6.33976102E+00
  20   20   11     O    8   --   7.19819846E+01  8.29526001E+00 -2.11144192E+00  6.33501711E+00
  21   21   12     O    8   --   6.01982348E+01  8.32873956E+00 -2.58699598E+00  6.29574228E+00
  22   22   13     O    8   --   5.99914113E+01  8.35176648E+00 -3.01239059E+00  6.24882642E+00
  23   23   14     O    8   --   6.07271141E+01  8.24957530E+00 -2.56182431E+00  6.29086910E+00
  24   24   14     O    8   --   6.07271141E+01  8.24957530E+00 -2.56182431E+00  6.29086910E+00
  25   25   10     O    8   --   6.45734649E+01  8.28535789E+00 -2.24008262E+00  6.33976102E+00
  26   26   11     O    8   --   7.19819846E+01  8.29526001E+00 -2.11144192E+00  6.33501711E+00
  27   27   12     O    8   --   6.01982348E+01  8.32873956E+00 -2.58699598E+00  6.29574228E+00
  28   28   13     O    8   --   5.99914113E+01  8.35176648E+00 -3.01239059E+00  6.24882642E+00
  29   29   15     O    8   --   6.26849967E+01  8.23480009E+00 -2.93425943E+00  6.24706889E+00
  30   30   15     O    8   --   6.26849967E+01  8.23480009E+00 -2.93425943E+00  6.24706889E+00
  31   31   16     O    8   --   6.78007678E+01  8.30586672E+00 -2.55735646E+00  6.29691941E+00
  32   32   16     O    8   --   6.78007678E+01  8.30586672E+00 -2.55735646E+00  6.29691941E+00
  33   33   17     O    8   --   5.79015359E+01  8.32543049E+00 -2.45786689E+00  6.33697814E+00
  34   34   17     O    8   --   5.79015359E+01  8.32543049E+00 -2.45786689E+00  6.33697814E+00
  35   35   18     O    8   --   6.67924967E+01  8.36325249E+00 -2.57763550E+00  6.33169306E+00
  36   36   18     O    8   --   6.67924967E+01  8.36325249E+00 -2.57763550E+00  6.33169306E+00
  37   37   19     Si   14  --   1.29928619E+02  1.33420556E+01  5.81162746E+00  3.56370303E+00
  38   38   19     Si   14  --   1.29928619E+02  1.33420556E+01  5.81162746E+00  3.56370303E+00
  39   39   20     Si   14  --   1.36649656E+02  1.33963611E+01  5.81986422E+00  3.54604374E+00
  40   40   20     Si   14  --   1.36649656E+02  1.33963611E+01  5.81986422E+00  3.54604374E+00
  41   41   21     Si   14  --   1.35036353E+02  1.30738437E+01  5.87239779E+00  3.52066620E+00
  42   42   21     Si   14  --   1.35036353E+02  1.30738437E+01  5.87239779E+00  3.52066620E+00
  43   43   22     Si   14  --   1.36872975E+02  1.34581099E+01  5.91447959E+00  3.51174279E+00
  44   44   22     Si   14  --   1.36872975E+02  1.34581099E+01  5.91447959E+00  3.51174279E+00
  45   45   23     Si   14  --   1.27130180E+02  1.32689964E+01  5.86224726E+00  3.58026759E+00
  46   46   23     Si   14  --   1.27130180E+02  1.32689964E+01  5.86224726E+00  3.58026759E+00
  47   47   24     Si   14  --   1.28095362E+02  1.33165242E+01  5.90268209E+00  3.55661420E+00
  48   48   24     Si   14  --   1.28095362E+02  1.33165242E+01  5.90268209E+00  3.55661420E+00
  49   49   25     Ge   32  --   1.45680220E+02  3.05296234E+01  4.10022919E+00  1.33268017E+01
  50   50   25     Ge   32  --   1.45680220E+02  3.05296234E+01  4.10022919E+00  1.33268017E+01
  51   51   26     Ge   32  --   1.39912857E+02  2.98641557E+01  4.23200008E+00  1.32979228E+01
  52   52   26     Ge   32  --   1.39912857E+02  2.98641557E+01  4.23200008E+00  1.32979228E+01
  53   53   27     Sn   50  --   2.28296723E+02  4.75694684E+01  2.87408480E+00  1.34904187E+01
  54   54   27     Sn   50  --   2.28296723E+02  4.75694684E+01  2.87408480E+00  1.34904187E+01
  55   55   28     Sn   50  --   2.23855651E+02  4.88766250E+01  2.90143956E+00  1.34994580E+01
  56   56   28     Sn   50  --   2.23855651E+02  4.88766250E+01  2.90143956E+00  1.34994580E+01
------------------------------------------------------------------------------------------------
  Sum                            5.33579113E+03  7.72185172E+02 -4.72790695E-11  3.76000004E+02
```

critic2 took 15.7 s, reading the grids included, with 16 threads (AMD EPYC).

| Element | Valence | Mean N | Hirshfeld charge (e) | Bader charge (e) |
| --- | --- | --- | --- | --- |
| Si | 4 | 3.547 | +0.454 | +3.245 |
| Sn | 14 | 13.495 | +0.505 | +1.475 |
| Ge | 14 | 13.312 | +0.688 | +2.512 |
| O | 6 | 6.284 | -0.284 | -1.525 |

The nominal charges are oxidation states that were assumed with the composition, and not calculated, so they need not be this structure's. Against them the mean Bader charges are Si +3.25 for +4 (81%), Sn +1.48 for +2 (74%), Ge +2.51 for +4 (63%) and O -1.52 for -2 (76%).

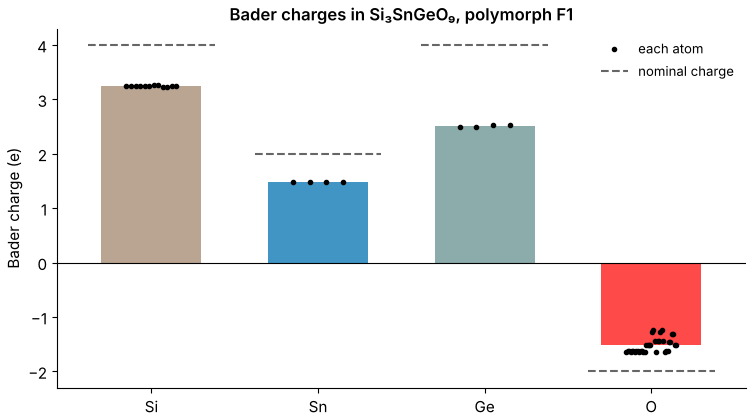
Ordering F1-1 (P-1). The Bader charge of each atom (dots) and each element's mean (bars), with the assumed nominal charges (dashed).

Neighbours are pairs with no third atom in the sphere that they span, and within 1.2 times either atom's nearest distance, with each distance scaled by the two covalent radii. A contact with under a fifth of the density of the densest one between the same elements is left out, as is one whose line dips twice. Along each pair's straight line the density of all electrons was interpolated, and its least value found. That lies close to the bond critical point of an unbent bond. It is low where closed shells touch, and higher where electrons are shared. Its place divides the distance into two radii.

| Pair | Distance (Å) | In the cell | Least density (e/Å³) | First radius (Å) | Second radius (Å) |
| --- | --- | --- | --- | --- | --- |
| Ge2–O12 | 1.734 | 2 | 1.114 | 0.83 | 0.90 |
| Ge2–O14 | 1.736 | 2 | 1.104 | 0.83 | 0.90 |
| Ge1–O17 | 1.742 | 2 | 1.105 | 0.84 | 0.91 |
| Ge1–O16 | 1.742 | 2 | 1.084 | 0.84 | 0.91 |
| Ge1–O11 | 1.755 | 2 | 1.070 | 0.84 | 0.91 |
| Ge1–O10 | 1.758 | 2 | 1.054 | 0.84 | 0.91 |
| Ge2–O10 | 1.758 | 2 | 1.055 | 0.84 | 0.91 |
| Ge2–O11 | 1.759 | 2 | 1.060 | 0.84 | 0.91 |
| Si5–O18 | 1.581 | 2 | 1.195 | 0.66 | 0.92 |
| Si1–O9 | 1.586 | 2 | 1.184 | 0.67 | 0.92 |
| Si4–O5 | 1.608 | 2 | 1.096 | 0.68 | 0.93 |
| Si4–O3 | 1.609 | 2 | 1.101 | 0.68 | 0.93 |
| Si3–O7 | 1.612 | 2 | 1.081 | 0.68 | 0.93 |
| Si3–O5 | 1.613 | 2 | 1.076 | 0.68 | 0.94 |
| Si6–O15 | 1.614 | 2 | 1.091 | 0.68 | 0.94 |
| Si2–O7 | 1.615 | 2 | 1.071 | 0.68 | 0.94 |
| Si3–O6 | 1.618 | 2 | 1.080 | 0.68 | 0.94 |
| Si6–O16 | 1.619 | 2 | 1.074 | 0.68 | 0.94 |
| Si3–O4 | 1.620 | 2 | 1.078 | 0.68 | 0.94 |
| Si2–O8 | 1.622 | 2 | 1.093 | 0.67 | 0.96 |
| Si2–O1 | 1.622 | 2 | 1.051 | 0.68 | 0.94 |
| Si6–O13 | 1.623 | 2 | 1.073 | 0.68 | 0.94 |
| Si6–O14 | 1.624 | 2 | 1.056 | 0.68 | 0.94 |
| Si2–O2 | 1.625 | 2 | 1.055 | 0.68 | 0.94 |
| Si4–O2 | 1.625 | 2 | 1.054 | 0.68 | 0.94 |
| Si5–O15 | 1.625 | 2 | 1.056 | 0.68 | 0.94 |
| Si4–O1 | 1.627 | 2 | 1.034 | 0.68 | 0.94 |
| Si1–O6 | 1.629 | 2 | 1.044 | 0.67 | 0.96 |
| Si1–O3 | 1.632 | 2 | 1.028 | 0.67 | 0.96 |
| Si1–O4 | 1.640 | 2 | 1.015 | 0.67 | 0.97 |
| Si5–O12 | 1.640 | 2 | 1.011 | 0.67 | 0.97 |
| Si5–O13 | 1.647 | 2 | 1.001 | 0.68 | 0.97 |
| Sn1–O18 | 2.029 | 2 | 0.694 | 1.03 | 0.99 |
| Sn2–O9 | 2.038 | 2 | 0.683 | 1.04 | 1.00 |
| Sn2–O17 | 2.170 | 2 | 0.506 | 1.11 | 1.06 |
| Sn1–O8 | 2.196 | 2 | 0.481 | 1.12 | 1.08 |
| Sn1–O17 | 2.228 | 2 | 0.451 | 1.14 | 1.09 |
| Sn2–O8 | 2.231 | 2 | 0.445 | 1.14 | 1.09 |

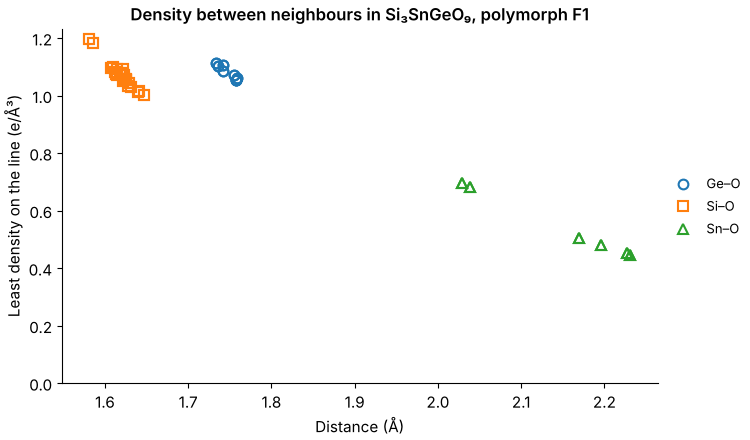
Ordering F1-1 (P-1). The least electron density on the straight line between each pair of neighbours, against their distance.

This is the density in e/Å³ along the densest contact of each pair of elements, against the share of the way from the first atom to the second.

| Share | Ge–O, 1.73 Å | Si–O, 1.58 Å | Sn–O, 2.03 Å |
| --- | --- | --- | --- |
| 0.15 | 64.4 | 37.7 | 33.4 |
| 0.20 | 31.4 | 16.1 | 21.8 |
| 0.25 | 13.2 | 6.53 | 12 |
| 0.30 | 5.54 | 2.83 | 5.71 |
| 0.35 | 2.58 | 1.56 | 2.69 |
| 0.40 | 1.5 | 1.22 | 1.38 |
| 0.45 | 1.15 | 1.24 | 0.856 |
| 0.50 | 1.13 | 1.43 | 0.699 |
| 0.55 | 1.3 | 1.75 | 0.741 |
| 0.60 | 1.64 | 2.21 | 0.939 |
| 0.65 | 2.16 | 2.84 | 1.33 |
| 0.70 | 2.92 | 3.7 | 1.98 |
| 0.75 | 3.96 | 4.78 | 2.99 |
| 0.80 | 5.26 | 6.05 | 4.45 |
| 0.85 | 7.13 | 8.47 | 6.3 |

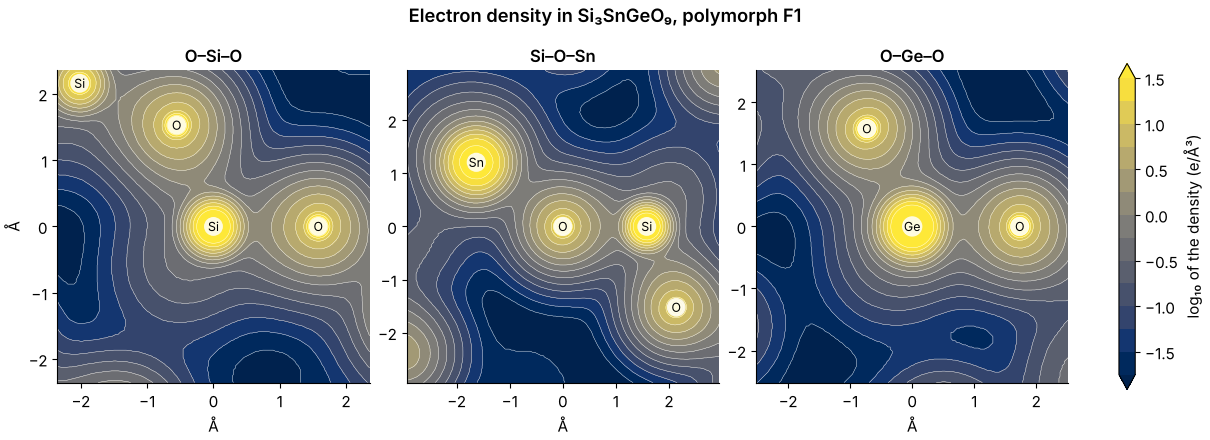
Ordering F1-1 (P-1). The density of all electrons in planes through O–Si–O, Si–O–Sn and O–Ge–O, with contours a quarter of a decade apart. Atoms within 0.35 Å of a plane are labelled.

The electron localisation function, ELF, is near 1 where electrons pair, 0.5 in a uniform gas, and near 0 between closed shells. It was found from the smooth valence orbitals on a grid of 30×50×120 points, so it is only qualitative near a nucleus, and means nothing inside the cores. These are its values along the same lines.

| Share | Ge–O | Si–O | Sn–O |
| --- | --- | --- | --- |
| 0.25 | 0.03 | 0.35 | 0.03 |
| 0.30 | 0.08 | 0.54 | 0.09 |
| 0.35 | 0.15 | 0.68 | 0.17 |
| 0.40 | 0.24 | 0.76 | 0.22 |
| 0.45 | 0.34 | 0.81 | 0.23 |
| 0.50 | 0.48 | 0.84 | 0.26 |
| 0.55 | 0.65 | 0.85 | 0.38 |
| 0.60 | 0.77 | 0.85 | 0.60 |
| 0.65 | 0.81 | 0.83 | 0.77 |
| 0.70 | 0.80 | 0.79 | 0.83 |
| 0.75 | 0.74 | 0.72 | 0.82 |

| Pair | Mean ELF where the density is least |
| --- | --- |
| Ge–O | 0.42 |
| Si–O | 0.80 |
| Sn–O | 0.23 |

Only the outer shell of Si counts in this ELF, which raises it beside that element even where a bond is ionic. A high value there doesn't show covalent bonding.

Its maxima above 0.6 that lie over 0.45 Å from every nucleus mark bonding pairs, lone pairs, or the closed outer shell of an anion or a cation. One this close to a heavy atom can lie inside its core. In a void with almost no density the function is unreliable. Those over 0.5 Å beyond the nearest atom's covalent radius aren't listed. This is the highest beside each site.

| Nearest site | ELF | Fractional position | Distance (Å) | Next nearest | Its distance (Å) |
| --- | --- | --- | --- | --- | --- |
| O11 | 0.89 | 0.467 0.880 0.967 | 0.58 | Ge2 | 2.00 |
| O14 | 0.88 | 0.067 0.600 0.033 | 0.58 | Si6 | 1.98 |
| O16 | 0.88 | 0.000 0.980 0.067 | 0.59 | Ge1 | 1.97 |
| O10 | 0.88 | 0.967 0.640 0.867 | 0.63 | Ge1 | 2.06 |
| O12 | 0.88 | 0.500 0.520 0.058 | 0.63 | Ge2 | 1.99 |
| O6 | 0.88 | 0.067 0.220 0.683 | 0.59 | Si3 | 1.89 |
| O2 | 0.88 | 0.500 0.640 0.533 | 0.59 | Si4 | 1.90 |
| O15 | 0.88 | 0.033 0.700 0.183 | 0.61 | Si6 | 1.90 |
| O3 | 0.87 | 0.600 0.040 0.558 | 0.59 | Si1 | 1.86 |
| O13 | 0.87 | 0.500 0.140 0.850 | 0.60 | Si6 | 1.91 |
| O4 | 0.87 | 0.600 0.340 0.625 | 0.62 | Si1 | 1.91 |
| O5 | 0.87 | 0.900 0.880 0.467 | 0.63 | Si3 | 1.89 |
| O7 | 0.87 | 0.033 0.480 0.583 | 0.60 | Si2 | 1.86 |
| O9 | 0.87 | 0.300 0.940 0.258 | 0.62 | Si1 | 1.98 |
| O17 | 0.87 | 0.500 0.760 0.817 | 0.55 | Ge1 | 1.95 |
| O18 | 0.87 | 0.667 0.560 0.242 | 0.62 | Si5 | 1.96 |
| O1 | 0.87 | 0.000 0.820 0.625 | 0.60 | Si4 | 1.86 |
| O8 | 0.86 | 0.700 0.300 0.292 | 0.61 | Si2 | 1.93 |
| Sn1 | 0.83 | 0.967 0.540 0.717 | 1.50 | O8 | 2.56 |
| Sn2 | 0.83 | 0.033 0.940 0.783 | 1.52 | O17 | 2.56 |

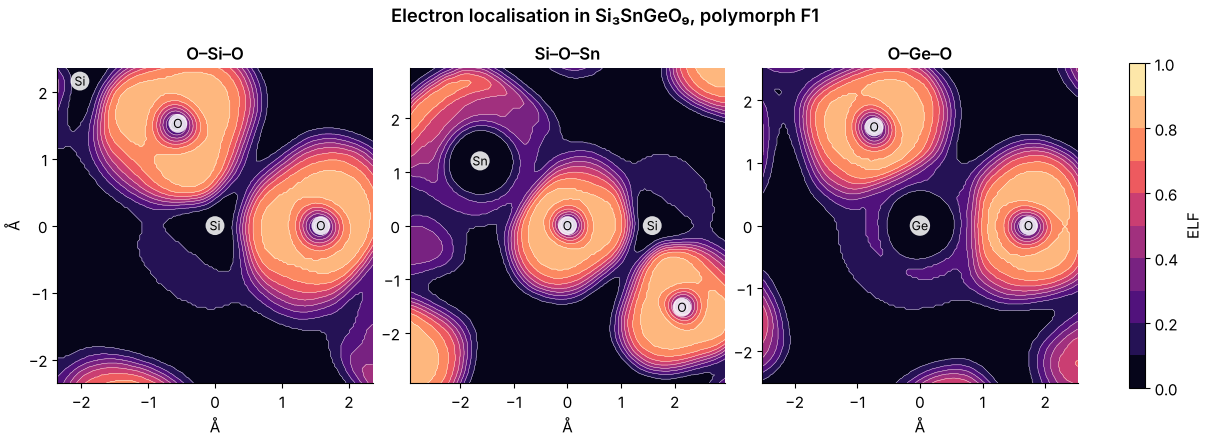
Ordering F1-1 (P-1). The electron localisation function of the valence electrons in planes through O–Si–O, Si–O–Sn and O–Ge–O. Atoms within 0.35 Å of a plane are labelled, and values inside their cores mean nothing. Any specks or ragged edges where the density is low are numerical noise.

VASP averages an electron's electrostatic energy in the smooth density over a small sphere round each nucleus. Between atoms of one element, a lower energy tends to bind the core electrons more tightly. It isn't a core level, which also feels exchange and correlation, and the true shape of the atom's own shells inside its sphere. So calculated core levels can split by more or less. These are VASP's values in eV, with the atoms in order of atomic number.

```
 average (electrostatic) potential at core
       1-121.5476       2-121.3807       3-121.2085       4-121.3802       5-121.3765
       6-121.3765       7-121.5476       8-121.3807       9-121.2085      10-121.3802
      11-121.3289      12-121.3289      13-121.4830      14-121.4830      15-121.0137
      16-121.0137      17-120.2311      18-120.2311      19-121.6669      20-121.5936
      21-121.4304      22-121.5149      23-121.5544      24-121.5544      25-121.6669
      26-121.5936      27-121.4304      28-121.5149      29-121.3855      30-121.3855
      31-121.6213      32-121.6213      33-121.2546      34-121.2546      35-120.3058
      36-120.3058      37 -89.0332      38 -89.0332      39 -89.4135      40 -89.4135
      41 -89.4251      42 -89.4251      43 -89.4617      44 -89.4617      45 -89.1122
      46 -89.1122      47 -89.4782      48 -89.4782      49 -37.1984      50 -37.1984
      51 -37.2584      52 -37.2584      53 -82.2635      54 -82.2635      55 -82.2248
      56 -82.2248
```

| Site | Energy at the core (eV) | Below the element's mean (eV) | Madelung potential of the Bader charges (V) | Of the nominal charges (V) |
| --- | --- | --- | --- | --- |
| Si1 | -89.033 | -0.29 | -38.50 | -48.28 |
| Si2 | -89.413 | +0.09 | -38.41 | -47.98 |
| Si3 | -89.425 | +0.10 | -38.60 | -47.70 |
| Si4 | -89.462 | +0.14 | -38.54 | -47.60 |
| Si5 | -89.112 | -0.21 | -38.25 | -48.21 |
| Si6 | -89.478 | +0.16 | -37.74 | -47.11 |
| Sn1 | -82.263 | +0.02 | -16.11 | -22.29 |
| Sn2 | -82.225 | -0.02 | -16.08 | -22.13 |
| Ge1 | -37.198 | -0.03 | -28.38 | -43.45 |
| Ge2 | -37.258 | +0.03 | -28.69 | -43.06 |
| O1 | -121.548 | +0.25 | +26.03 | +31.39 |
| O2 | -121.381 | +0.09 | +25.57 | +30.97 |
| O3 | -121.209 | -0.08 | +25.54 | +30.93 |
| O4 | -121.380 | +0.09 | +25.15 | +30.40 |
| O5 | -121.376 | +0.08 | +25.59 | +31.14 |
| O6 | -121.329 | +0.04 | +25.10 | +30.35 |
| O7 | -121.483 | +0.19 | +25.69 | +31.11 |
| O8 | -121.014 | -0.28 | +19.12 | +24.08 |
| O9 | -120.231 | -1.06 | +18.86 | +23.87 |
| O10 | -121.667 | +0.37 | +17.81 | +29.30 |
| O11 | -121.594 | +0.30 | +17.03 | +28.89 |
| O12 | -121.430 | +0.14 | +21.35 | +30.22 |
| O13 | -121.515 | +0.22 | +25.14 | +30.61 |
| O14 | -121.554 | +0.26 | +21.39 | +30.37 |
| O15 | -121.385 | +0.09 | +25.16 | +30.49 |
| O16 | -121.621 | +0.33 | +21.58 | +30.42 |
| O17 | -121.255 | -0.04 | +14.78 | +23.17 |
| O18 | -120.306 | -0.99 | +18.66 | +23.68 |

The Madelung potentials are Ewald sums over point charges at the other nuclei. A higher one binds electrons more tightly, but it leaves out the atom's own charge and the shapes of its neighbours, so it need not follow small shifts. Their energy, E = ½ Σ qV, is -27.76 eV per atom with the Bader charges and -46.88 with the nominal ones.

### Ordering F1-127 (P1)

The cell has 56 atoms, and these vectors in Å, which fix the axes x, y and z and all fractional coordinates: a₁ = (4.9693, -0.0135, -0.0210); a₂ = (-0.3907, 8.2135, -0.0290); a₃ = (-0.9986, -1.8311, 19.3290). The density is that of r²SCAN+rVV10 in VASP at 600 eV, on a 4×2×1 mesh of k-points, and is tabulated on a grid of 72×120×288 points.

```
       N       E                     dE             d eps       ncg     rms          rms(c)
DAV:   1    -0.603639438306E+03   -0.60364E+03   -0.10887E+01  5456   0.291E+01    0.651E+00
DAV:   2    -0.603797326535E+03   -0.15789E+00   -0.19124E+00  5752   0.814E+00    0.658E+00
DAV:   3    -0.603807333391E+03   -0.10007E-01   -0.19155E-01  5760   0.221E+00    0.583E+00
DAV:   4    -0.603823570025E+03   -0.16237E-01   -0.32366E-01  5712   0.335E+00    0.220E+00
DAV:   5    -0.603810743198E+03    0.12827E-01   -0.44881E-02  5744   0.190E+00    0.928E-01
DAV:   6    -0.603810895975E+03   -0.15278E-03   -0.25498E-02  5760   0.749E-01    0.245E-01
DAV:   7    -0.603810715720E+03    0.18025E-03   -0.25053E-03  5760   0.449E-01    0.174E-01
DAV:   8    -0.603810692513E+03    0.23207E-04   -0.10220E-03  5168   0.184E-01    0.612E-02
DAV:   9    -0.603810688167E+03    0.43464E-05   -0.20089E-04  4080   0.147E-01    0.700E-02
DAV:  10    -0.603810684744E+03    0.34230E-05   -0.11869E-04  3592   0.755E-02
   1 F= -.60381068E+03 E0= -.60381068E+03  d E =-.137888E-17
```

This is critic2's table, with the atoms in order of atomic number. Volumes are in bohr³, each of 0.14818 Å³. The last column has the valence electrons in each basin, and the columns cp, ncp and mult, which label the sites, aren't used. Nor are Pop and Lap, the sums of the whole density and its Laplacian, which the cusps spoil.

```
* Integrated atomic properties
# Integrable properties 1 to 4
# Id   cp   ncp   Name  Z   mult     Volume            Pop             Lap          electrons
  1    1    1      O    8   --   1.15675529E+02  9.49020471E+00  1.12766711E-01  7.47124588E+00
  2    2    2      O    8   --   1.27744947E+02  9.45110024E+00  3.71028155E-01  7.44745196E+00
  3    3    3      O    8   --   1.09073430E+02  9.45115878E+00 -7.66342483E-02  7.45196089E+00
  4    4    4      O    8   --   1.11375953E+02  9.60250818E+00  4.60313998E-01  7.46685776E+00
  5    5    5      O    8   --   1.10207251E+02  9.43903260E+00 -1.02897621E-01  7.45015487E+00
  6    6    6      O    8   --   1.14698540E+02  9.70531314E+00  1.42881122E-01  7.62767269E+00
  7    7    7      O    8   --   1.16343921E+02  9.46065132E+00 -3.00590590E-02  7.47485235E+00
  8    8    8      O    8   --   1.27277625E+02  9.43137109E+00  1.19623965E-04  7.44393921E+00
  9    9    9      O    8   --   1.09147267E+02  9.41561810E+00 -6.45619462E-01  7.46012937E+00
  10   10   10     O    8   --   1.12770324E+02  9.66230845E+00  2.13082747E-01  7.63522118E+00
  11   11   11     O    8   --   1.15899275E+02  9.66843013E+00  4.58712526E-02  7.63328701E+00
  12   12   12     O    8   --   1.13276200E+02  9.75285101E+00  1.07983118E+00  7.45752482E+00
  13   13   13     O    8   --   1.24651724E+02  9.44810389E+00  2.61578215E-01  7.45876364E+00
  14   14   14     O    8   --   1.25507540E+02  9.68938973E+00 -6.75030221E-03  7.63574086E+00
  15   15   15     O    8   --   1.01333107E+02  9.49559073E+00  1.08302791E-02  7.51284695E+00
  16   16   16     O    8   --   1.00311051E+02  9.26178375E+00 -2.08499917E-01  7.31466797E+00
  17   17   17     O    8   --   1.17862176E+02  9.26037625E+00  1.00584227E-01  7.27487802E+00
  18   18   18     O    8   --   1.21682936E+02  9.51520487E+00  1.67651621E-01  7.50890343E+00
  19   19   19     O    8   --   1.19720145E+02  9.70964467E+00  6.78883218E-03  7.64370234E+00
  20   20   20     O    8   --   1.31061574E+02  9.43267315E+00 -4.64668020E-02  7.44796565E+00
  21   21   21     O    8   --   1.11344473E+02  9.42536008E+00 -1.52259242E-01  7.45182125E+00
  22   22   22     O    8   --   1.15244562E+02  9.85374480E+00 -2.28657287E-01  7.63879775E+00
  23   23   23     O    8   --   1.14420823E+02  9.43147841E+00 -2.59623128E-02  7.45252265E+00
  24   24   24     O    8   --   1.16957346E+02  9.64882810E+00  3.77672327E-01  7.62978990E+00
  25   25   25     O    8   --   1.15918737E+02  9.48250180E+00 -2.56027733E-02  7.47563350E+00
  26   26   26     O    8   --   1.31880816E+02  9.68481311E+00 -6.79015551E-03  7.63166598E+00
  27   27   27     O    8   --   1.12839152E+02  9.62374853E+00  1.02768852E-01  7.63244545E+00
  28   28   28     O    8   --   1.13481130E+02  9.71484782E+00 -4.87340293E-01  7.63436432E+00
  29   29   29     O    8   --   1.16159287E+02  9.61151526E+00 -1.99089420E-02  7.63402507E+00
  30   30   30     O    8   --   1.15753746E+02  9.64772088E+00  1.06981827E-01  7.63076970E+00
  31   31   31     O    8   --   1.28395863E+02  9.67197959E+00 -1.00441791E-01  7.63836653E+00
  32   32   32     O    8   --   1.26485000E+02  9.67728556E+00  1.98511064E-02  7.63652269E+00
  33   33   33     O    8   --   1.00746254E+02  9.49292105E+00  3.72398629E-01  7.51190066E+00
  34   34   34     O    8   --   1.01156466E+02  9.53820869E+00 -7.28010165E-03  7.51461534E+00
  35   35   35     O    8   --   1.21032717E+02  9.59784027E+00  1.87644849E-02  7.51122529E+00
  36   36   36     O    8   --   1.21560218E+02  9.58863488E+00  3.15067298E-01  7.50782654E+00
  37   37   37     Si   14  --   2.00487285E+01  1.03987503E+01  1.85918260E-02  7.67060862E-01
  38   38   38     Si   14  --   2.00188071E+01  1.04881023E+01 -3.22682265E-02  7.65289713E-01
  39   39   39     Si   14  --   1.99066639E+01  1.06866086E+01 -8.05134210E-01  7.67360389E-01
  40   40   40     Si   14  --   1.96461568E+01  1.06842931E+01 -2.51881542E-01  7.47702844E-01
  41   41   41     Si   14  --   1.98603831E+01  1.03629109E+01  4.11935397E-03  7.56723117E-01
  42   42   42     Si   14  --   2.00772812E+01  1.07406109E+01 -5.52670646E-02  7.67329879E-01
  43   43   43     Si   14  --   2.00233936E+01  1.05340499E+01 -8.92135721E-02  7.63158924E-01
  44   44   44     Si   14  --   1.98667838E+01  1.03252941E+01  1.05442807E-01  7.53171851E-01
  45   45   45     Si   14  --   1.99844178E+01  1.06106690E+01 -1.51430887E-01  7.65663314E-01
  46   46   46     Si   14  --   1.96555153E+01  1.03090427E+01  2.06793709E-01  7.49827517E-01
  47   47   47     Si   14  --   1.96403240E+01  1.03828562E+01  1.39581535E-01  7.46731621E-01
  48   48   48     Si   14  --   1.96763227E+01  1.04584758E+01 -3.46939552E-01  7.40818601E-01
  49   49   49     Ge   32  --   5.38298712E+01  3.17646904E+01 -9.82761675E-01  1.15008655E+01
  50   50   50     Ge   32  --   5.33960758E+01  2.84989183E+01  1.86819379E-01  1.14774509E+01
  51   51   51     Ge   32  --   5.24376036E+01  2.83307622E+01  2.50338338E-01  1.14427782E+01
  52   52   52     Ge   32  --   5.27714943E+01  2.83992762E+01  4.13740377E-02  1.14427154E+01
  53   53   53     Sn   50  --   1.71518137E+02  4.90180113E+01 -1.33512237E-01  1.25254060E+01
  54   54   54     Sn   50  --   1.68526465E+02  4.65987801E+01 -1.77051772E-02  1.25211630E+01
  55   55   55     Sn   50  --   1.72176321E+02  4.68387640E+01 -2.06602600E-01  1.25241793E+01
  56   56   56     Sn   50  --   1.68162295E+02  4.71520370E+01  3.99357376E-03  1.25245403E+01
------------------------------------------------------------------------------------------------
  Sum                            5.32022014E+03  7.76617647E+02 -6.42855127E-12  3.75999997E+02
```

critic2 took 10.4 s, reading the grids included, with 16 threads (AMD EPYC).

The basins hold 376.000 of the cell's 376 valence electrons, and fill 788.37 of its 788.38 Å³. An atom's charge is the valence count that the calculation gives it, less the electrons N in its basin. Its radius is that of a sphere of the basin's volume.

| Site | Atoms | Fractional position | Valence | N | Charge (e) | Volume (Å³) | Radius (Å) |
| --- | --- | --- | --- | --- | --- | --- | --- |
| Si1 | 1 | 0.313 0.865 0.349 | 4 | 0.767 | +3.233 | 2.97 | 0.89 |
| Si2 | 1 | 0.743 0.340 0.391 | 4 | 0.765 | +3.235 | 2.97 | 0.89 |
| Si3 | 1 | 0.197 0.292 0.602 | 4 | 0.767 | +3.233 | 2.95 | 0.89 |
| Si4 | 1 | 0.806 0.711 0.395 | 4 | 0.748 | +3.252 | 2.91 | 0.89 |
| Si5 | 1 | 0.745 0.829 0.546 | 4 | 0.757 | +3.243 | 2.94 | 0.89 |
| Si6 | 1 | 0.307 0.365 0.852 | 4 | 0.767 | +3.233 | 2.98 | 0.89 |
| Si7 | 1 | 0.699 0.629 0.150 | 4 | 0.763 | +3.237 | 2.97 | 0.89 |
| Si8 | 1 | 0.255 0.163 0.109 | 4 | 0.753 | +3.247 | 2.94 | 0.89 |
| Si9 | 1 | 0.742 0.840 0.892 | 4 | 0.766 | +3.234 | 2.96 | 0.89 |
| Si10 | 1 | 0.203 0.787 0.106 | 4 | 0.750 | +3.250 | 2.91 | 0.89 |
| Si11 | 1 | 0.797 0.210 0.898 | 4 | 0.747 | +3.253 | 2.91 | 0.89 |
| Si12 | 1 | 0.744 0.322 0.052 | 4 | 0.741 | +3.259 | 2.92 | 0.89 |
| Sn1 | 1 | 0.691 0.576 0.747 | 14 | 12.525 | +1.475 | 25.42 | 1.82 |
| Sn2 | 1 | 0.302 0.429 0.256 | 14 | 12.521 | +1.479 | 24.97 | 1.81 |
| Sn3 | 1 | 0.691 0.081 0.244 | 14 | 12.524 | +1.476 | 25.51 | 1.83 |
| Sn4 | 1 | 0.292 0.923 0.758 | 14 | 12.524 | +1.476 | 24.92 | 1.81 |
| Ge1 | 1 | 0.691 0.134 0.649 | 14 | 11.501 | +2.499 | 7.98 | 1.24 |
| Ge2 | 1 | 0.256 0.666 0.605 | 14 | 11.477 | +2.523 | 7.91 | 1.24 |
| Ge3 | 1 | 0.258 0.175 0.449 | 14 | 11.443 | +2.557 | 7.77 | 1.23 |
| Ge4 | 1 | 0.258 0.677 0.951 | 14 | 11.443 | +2.557 | 7.82 | 1.23 |
| O1 | 1 | 0.000 0.804 0.601 | 6 | 7.471 | -1.471 | 17.14 | 1.60 |
| O2 | 1 | 0.528 0.321 0.451 | 6 | 7.447 | -1.447 | 18.93 | 1.65 |
| O3 | 1 | 0.370 0.986 0.420 | 6 | 7.452 | -1.452 | 16.16 | 1.57 |
| O4 | 1 | 0.511 0.308 0.632 | 6 | 7.467 | -1.467 | 16.50 | 1.58 |
| O5 | 1 | 0.144 0.172 0.531 | 6 | 7.450 | -1.450 | 16.33 | 1.57 |
| O6 | 1 | 0.849 0.819 0.469 | 6 | 7.628 | -1.628 | 17.00 | 1.59 |
| O7 | 1 | 0.984 0.213 0.393 | 6 | 7.475 | -1.475 | 17.24 | 1.60 |
| O8 | 1 | 0.503 0.687 0.546 | 6 | 7.444 | -1.444 | 18.86 | 1.65 |
| O9 | 1 | 0.630 0.004 0.572 | 6 | 7.460 | -1.460 | 16.17 | 1.57 |
| O10 | 1 | 0.497 0.709 0.362 | 6 | 7.635 | -1.635 | 16.71 | 1.59 |
| O11 | 1 | 0.001 0.793 0.342 | 6 | 7.633 | -1.633 | 17.17 | 1.60 |
| O12 | 1 | 0.028 0.209 0.660 | 6 | 7.457 | -1.457 | 16.79 | 1.59 |
| O13 | 1 | 0.100 0.471 0.588 | 6 | 7.459 | -1.459 | 18.47 | 1.64 |
| O14 | 1 | 0.878 0.524 0.404 | 6 | 7.636 | -1.636 | 18.60 | 1.64 |
| O15 | 1 | 0.592 0.297 0.315 | 6 | 7.513 | -1.513 | 15.02 | 1.53 |
| O16 | 1 | 0.395 0.706 0.690 | 6 | 7.315 | -1.315 | 14.86 | 1.53 |
| O17 | 1 | 0.615 0.045 0.722 | 6 | 7.275 | -1.275 | 17.47 | 1.61 |
| O18 | 1 | 0.383 0.951 0.282 | 6 | 7.509 | -1.509 | 18.03 | 1.63 |
| O19 | 1 | 0.002 0.277 0.100 | 6 | 7.644 | -1.644 | 17.74 | 1.62 |
| O20 | 1 | 0.529 0.822 0.953 | 6 | 7.448 | -1.448 | 19.42 | 1.67 |
| O21 | 1 | 0.367 0.486 0.923 | 6 | 7.452 | -1.452 | 16.50 | 1.58 |
| O22 | 1 | 0.514 0.783 0.135 | 6 | 7.639 | -1.639 | 17.08 | 1.60 |
| O23 | 1 | 0.144 0.676 0.033 | 6 | 7.452 | -1.452 | 16.96 | 1.59 |
| O24 | 1 | 0.834 0.313 0.973 | 6 | 7.630 | -1.630 | 17.33 | 1.61 |
| O25 | 1 | 0.985 0.714 0.895 | 6 | 7.476 | -1.476 | 17.18 | 1.60 |
| O26 | 1 | 0.486 0.194 0.055 | 6 | 7.632 | -1.632 | 19.54 | 1.67 |
| O27 | 1 | 0.662 0.503 0.079 | 6 | 7.632 | -1.632 | 16.72 | 1.59 |
| O28 | 1 | 0.489 0.208 0.865 | 6 | 7.634 | -1.634 | 16.82 | 1.59 |
| O29 | 1 | 0.993 0.297 0.846 | 6 | 7.634 | -1.634 | 17.21 | 1.60 |
| O30 | 1 | 0.008 0.707 0.159 | 6 | 7.631 | -1.631 | 17.15 | 1.60 |
| O31 | 1 | 0.140 0.974 0.096 | 6 | 7.638 | -1.638 | 19.03 | 1.66 |
| O32 | 1 | 0.876 0.024 0.904 | 6 | 7.636 | -1.636 | 18.74 | 1.65 |
| O33 | 1 | 0.588 0.794 0.817 | 6 | 7.512 | -1.512 | 14.93 | 1.53 |
| O34 | 1 | 0.385 0.206 0.187 | 6 | 7.515 | -1.515 | 14.99 | 1.53 |
| O35 | 1 | 0.623 0.542 0.216 | 6 | 7.511 | -1.511 | 17.94 | 1.62 |
| O36 | 1 | 0.379 0.449 0.785 | 6 | 7.508 | -1.508 | 18.01 | 1.63 |

For an error bar the charges were found again in r²SCAN with lighter settings: 500 eV, a 2×1×1 mesh, a grid of 60×100×240 points and no rVV10.

```
* Integrated atomic properties
# Integrable properties 1 to 4
# Id   cp   ncp   Name  Z   mult     Volume            Pop             Lap          electrons
  1    1    1      O    8   --   1.15532151E+02  9.49890566E+00 -8.88829228E-02  7.46806017E+00
  2    2    2      O    8   --   1.27517617E+02  9.48286031E+00 -9.90310166E-02  7.44360664E+00
  3    3    3      O    8   --   1.09012465E+02  9.43472114E+00  4.69434139E-02  7.44786078E+00
  4    4    4      O    8   --   1.11403063E+02  9.43003824E+00  2.84356092E-01  7.46364316E+00
  5    5    5      O    8   --   1.10122000E+02  9.37727147E+00  1.80185495E-01  7.44638676E+00
  6    6    6      O    8   --   1.14583799E+02  9.66921521E+00  9.61307365E-01  7.62321911E+00
  7    7    7      O    8   --   1.16259373E+02  9.45997853E+00  7.62413884E-02  7.47155601E+00
  8    8    8      O    8   --   1.26952092E+02  9.49776215E+00 -1.45570626E-02  7.44031873E+00
  9    9    9      O    8   --   1.09105876E+02  9.44466687E+00  2.07118378E-01  7.45616064E+00
  10   10   10     O    8   --   1.12813575E+02  9.89562620E+00  3.25993806E-01  7.63120046E+00
  11   11   11     O    8   --   1.15940894E+02  9.73009431E+00  1.59456083E-01  7.62957465E+00
  12   12   12     O    8   --   1.13158780E+02  9.42724468E+00 -1.17539980E-01  7.45401764E+00
  13   13   13     O    8   --   1.24504404E+02  9.79638607E+00  3.19439609E-02  7.45439774E+00
  14   14   14     O    8   --   1.25286287E+02  9.60252167E+00  1.03320565E+00  7.63137733E+00
  15   15   15     O    8   --   1.01262765E+02  9.43808056E+00 -9.87409792E-02  7.51054325E+00
  16   16   16     O    8   --   1.00270902E+02  9.21241654E+00 -2.23786671E-01  7.31241501E+00
  17   17   17     O    8   --   1.17729808E+02  9.23614685E+00 -9.92394804E-02  7.27237039E+00
  18   18   18     O    8   --   1.21570588E+02  9.58900046E+00 -3.38386852E-01  7.50601283E+00
  19   19   19     O    8   --   1.19677173E+02  9.74676506E+00 -5.39570490E-02  7.63999826E+00
  20   20   20     O    8   --   1.30910260E+02  9.42608949E+00  1.20841572E-02  7.44434132E+00
  21   21   21     O    8   --   1.11310573E+02  9.40455724E+00 -8.19418625E-02  7.44766941E+00
  22   22   22     O    8   --   1.15311506E+02  9.61182194E+00 -2.76975537E-01  7.63468964E+00
  23   23   23     O    8   --   1.14373807E+02  9.40205041E+00 -7.14972515E-02  7.44863410E+00
  24   24   24     O    8   --   1.16849948E+02  9.61062155E+00  1.09614413E-01  7.62540193E+00
  25   25   25     O    8   --   1.15836571E+02  9.45237782E+00  3.70164258E-02  7.47236236E+00
  26   26   26     O    8   --   1.31741385E+02  9.65061093E+00 -1.62564258E-01  7.62727072E+00
  27   27   27     O    8   --   1.12742096E+02  9.66360597E+00 -6.89629314E-01  7.62733887E+00
  28   28   28     O    8   --   1.13350748E+02  9.60948359E+00  2.67639714E-01  7.63006811E+00
  29   29   29     O    8   --   1.16217498E+02  9.59665802E+00 -1.06002459E-01  7.63016766E+00
  30   30   30     O    8   --   1.15648749E+02  9.58397473E+00  1.55584337E+00  7.62663669E+00
  31   31   31     O    8   --   1.27948584E+02  9.59212402E+00  6.07991954E-01  7.63350480E+00
  32   32   32     O    8   --   1.26256825E+02  9.58955473E+00  1.01632577E+00  7.63209889E+00
  33   33   33     O    8   --   1.00685286E+02  9.48452895E+00  1.96772072E-01  7.50939175E+00
  34   34   34     O    8   --   1.01090450E+02  9.55889421E+00 -4.72738282E-02  7.51223637E+00
  35   35   35     O    8   --   1.20931835E+02  9.49626253E+00 -2.72355637E-01  7.50823033E+00
  36   36   36     O    8   --   1.21402957E+02  9.51431060E+00  1.33285425E-01  7.50469631E+00
  37   37   37     Si   14  --   2.03192423E+01  1.03270799E+01 -1.22996736E-01  7.76556208E-01
  38   38   38     Si   14  --   2.02861384E+01  1.07621425E+01 -3.10170210E-01  7.74668940E-01
  39   39   39     Si   14  --   2.01771453E+01  1.04580523E+01 -2.89224115E-01  7.76567866E-01
  40   40   40     Si   14  --   1.99149179E+01  1.06386494E+01 -1.03468919E+00  7.56348229E-01
  41   41   41     Si   14  --   2.01168008E+01  1.11547771E+01 -8.91567361E-01  7.66014114E-01
  42   42   42     Si   14  --   2.03571446E+01  1.01079803E+01  2.55278498E-02  7.77158609E-01
  43   43   43     Si   14  --   2.02941380E+01  1.26801402E+01  2.38462011E-01  7.72528040E-01
  44   44   44     Si   14  --   2.01387189E+01  1.06474126E+01 -1.90290220E-01  7.62609985E-01
  45   45   45     Si   14  --   2.02549236E+01  1.05687077E+01 -6.34200950E-01  7.75397326E-01
  46   46   46     Si   14  --   1.99367080E+01  1.04041388E+01 -5.71318513E-01  7.59133846E-01
  47   47   47     Si   14  --   1.99095936E+01  1.06704714E+01 -8.69242173E-01  7.55425306E-01
  48   48   48     Si   14  --   1.99535883E+01  1.03443176E+01 -2.30765893E-01  7.50093971E-01
  49   49   49     Ge   32  --   5.40311721E+01  2.79408060E+01  2.37549866E-01  1.15074199E+01
  50   50   50     Ge   32  --   5.36005523E+01  2.79543080E+01  8.15325486E-02  1.14843406E+01
  51   51   51     Ge   32  --   5.26572816E+01  2.78213334E+01 -2.16538792E-01  1.14495796E+01
  52   52   52     Ge   32  --   5.30460254E+01  2.78747611E+01  2.21589369E-01  1.14496562E+01
  53   53   53     Sn   50  --   1.71488387E+02  4.56669431E+01  3.88975608E-03  1.25241747E+01
  54   54   54     Sn   50  --   1.68365150E+02  4.73311945E+01 -7.06559864E-02  1.25194495E+01
  55   55   55     Sn   50  --   1.72045787E+02  4.59456834E+01  1.01053733E-01  1.25227817E+01
  56   56   56     Sn   50  --   1.68014039E+02  4.64606772E+01  1.21092221E-01  1.25226276E+01
------------------------------------------------------------------------------------------------
  Sum                            5.32022014E+03  7.68976805E+02 -1.78478066E-12  3.75999991E+02
```

critic2 took 5.0 s, reading the grids included, with 16 threads (AMD EPYC).

Then they were found with those settings in the hybrid HSE06.

```
       N       E                     dE             d eps       ncg     rms          rms(c)
DAV:   1    -0.503797487429E+03   -0.50380E+03   -0.64535E+00  1424   0.226E+01    0.552E+00
DAV:   2    -0.503957501484E+03   -0.16001E+00   -0.13711E+00  1632   0.648E+00    0.384E+00
DAV:   3    -0.503960285426E+03   -0.27839E-02   -0.93272E-02  1664   0.204E+00    0.315E+00
DAV:   4    -0.503960082662E+03    0.20276E-03   -0.22142E-02  1480   0.875E-01    0.243E+00
DAV:   5    -0.503960048736E+03    0.33927E-04   -0.24512E-03   656   0.447E-01    0.186E+00
DAV:   6    -0.503959909139E+03    0.13960E-03   -0.19478E-03   584   0.574E-01    0.142E+00
DAV:   7    -0.503959926321E+03   -0.17182E-04   -0.23110E-03   608   0.450E-01    0.108E+00
DAV:   8    -0.503959981530E+03   -0.55209E-04   -0.11728E-03   512   0.549E-01    0.822E-01
DAV:   9    -0.503960123761E+03   -0.14223E-03   -0.18693E-03   496   0.455E-01    0.635E-01
DAV:  10    -0.503960253927E+03   -0.13017E-03   -0.12794E-03   488   0.529E-01    0.484E-01
DAV:  11    -0.503960366655E+03   -0.11273E-03   -0.10107E-03   464   0.429E-01    0.370E-01
DAV:  12    -0.503960472007E+03   -0.10535E-03   -0.92098E-04   464   0.490E-01    0.285E-01
DAV:  13    -0.503960567845E+03   -0.95838E-04   -0.84237E-04   464   0.395E-01    0.220E-01
DAV:  14    -0.503960652224E+03   -0.84380E-04   -0.73319E-04   464   0.444E-01
   1 F= -.50396065E+03 E0= -.50396065E+03  d E =-.152772E-12
```

```
* Integrated atomic properties
# Integrable properties 1 to 4
# Id   cp   ncp   Name  Z   mult     Volume            Pop             Lap          electrons
  1    1    1      O    8   --   1.15700797E+02  9.50094586E+00 -9.54190254E-02  7.47053772E+00
  2    2    2      O    8   --   1.27778755E+02  9.48466860E+00 -9.81952854E-02  7.44578247E+00
  3    3    3      O    8   --   1.09110750E+02  9.43603613E+00  4.85113166E-02  7.44926069E+00
  4    4    4      O    8   --   1.11572081E+02  9.43293148E+00  2.80978070E-01  7.46690768E+00
  5    5    5      O    8   --   1.10173369E+02  9.37859046E+00  1.91097746E-01  7.44792161E+00
  6    6    6      O    8   --   1.14405243E+02  9.66174291E+00  9.35383155E-01  7.61582091E+00
  7    7    7      O    8   --   1.16457969E+02  9.46229921E+00  9.19497970E-02  7.47414246E+00
  8    8    8      O    8   --   1.27223750E+02  9.49995261E+00 -3.52533252E-02  7.44298559E+00
  9    9    9      O    8   --   1.09252133E+02  9.44672097E+00  1.94844279E-01  7.45850278E+00
  10   10   10     O    8   --   1.12723585E+02  9.88959518E+00  3.29528977E-01  7.62525421E+00
  11   11   11     O    8   --   1.15813465E+02  9.72310186E+00  1.51112419E-01  7.62268436E+00
  12   12   12     O    8   --   1.13326308E+02  9.43004650E+00 -1.16828507E-01  7.45721105E+00
  13   13   13     O    8   --   1.24711037E+02  9.79807838E+00  2.92003222E-02  7.45679390E+00
  14   14   14     O    8   --   1.25236690E+02  9.59546180E+00  1.03026884E+00  7.62447442E+00
  15   15   15     O    8   --   1.01333280E+02  9.44156809E+00 -1.14097241E-01  7.51394410E+00
  16   16   16     O    8   --   1.00622985E+02  9.22593040E+00 -2.11950038E-01  7.32604808E+00
  17   17   17     O    8   --   1.18259866E+02  9.25090579E+00 -9.89920932E-02  7.28739152E+00
  18   18   18     O    8   --   1.21693908E+02  9.59070321E+00 -3.45515481E-01  7.50779377E+00
  19   19   19     O    8   --   1.19565040E+02  9.73984069E+00 -5.88510451E-02  7.63315452E+00
  20   20   20     O    8   --   1.31264966E+02  9.42799329E+00  3.18360124E-03  7.44651562E+00
  21   21   21     O    8   --   1.11435047E+02  9.40589166E+00 -8.50948830E-02  7.44903038E+00
  22   22   22     O    8   --   1.15225749E+02  9.60527609E+00 -2.58672854E-01  7.62823302E+00
  23   23   23     O    8   --   1.14444746E+02  9.40297830E+00 -6.48118553E-02  7.44962535E+00
  24   24   24     O    8   --   1.16609163E+02  9.60249974E+00  1.17120994E-01  7.61711894E+00
  25   25   25     O    8   --   1.16015398E+02  9.45462378E+00  4.63856219E-02  7.47484000E+00
  26   26   26     O    8   --   1.31718250E+02  9.64294068E+00 -1.72563214E-01  7.61961283E+00
  27   27   27     O    8   --   1.12585362E+02  9.65580317E+00 -6.98111824E-01  7.61946680E+00
  28   28   28     O    8   --   1.13255799E+02  9.60344189E+00  2.74234916E-01  7.62401892E+00
  29   29   29     O    8   --   1.16077858E+02  9.58969548E+00 -1.03942249E-01  7.62330473E+00
  30   30   30     O    8   --   1.15550940E+02  9.57749151E+00  1.53653533E+00  7.62024604E+00
  31   31   31     O    8   --   1.27882111E+02  9.58477331E+00  6.18399872E-01  7.62630272E+00
  32   32   32     O    8   --   1.26241348E+02  9.58254580E+00  1.01276103E+00  7.62521656E+00
  33   33   33     O    8   --   1.00748931E+02  9.48806390E+00  1.97662118E-01  7.51294122E+00
  34   34   34     O    8   --   1.01157709E+02  9.56192484E+00 -4.97388518E-02  7.51519276E+00
  35   35   35     O    8   --   1.21053911E+02  9.49805507E+00 -2.77261226E-01  7.51003334E+00
  36   36   36     O    8   --   1.21504952E+02  9.51622417E+00  1.30302058E-01  7.50678512E+00
  37   37   37     Si   14  --   2.05592436E+01  1.03442040E+01 -1.20600791E-01  7.93100546E-01
  38   38   38     Si   14  --   2.05193521E+01  1.07791247E+01 -2.97575288E-01  7.91106363E-01
  39   39   39     Si   14  --   2.03978585E+01  1.04746190E+01 -2.88204614E-01  7.92638214E-01
  40   40   40     Si   14  --   2.01477949E+01  1.06553958E+01 -1.03419324E+00  7.72438787E-01
  41   41   41     Si   14  --   2.03394932E+01  1.11713609E+01 -8.68340776E-01  7.82048189E-01
  42   42   42     Si   14  --   2.05979437E+01  1.01251337E+01  2.25990830E-02  7.93728625E-01
  43   43   43     Si   14  --   2.05401843E+01  1.26974387E+01  2.44516645E-01  7.89140050E-01
  44   44   44     Si   14  --   2.03822430E+01  1.06645585E+01 -1.87809629E-01  7.79097496E-01
  45   45   45     Si   14  --   2.04880554E+01  1.05857003E+01 -6.17985124E-01  7.91838747E-01
  46   46   46     Si   14  --   2.01679695E+01  1.04208209E+01 -5.71066755E-01  7.75174746E-01
  47   47   47     Si   14  --   2.01436566E+01  1.06872365E+01 -8.67942133E-01  7.71500628E-01
  48   48   48     Si   14  --   2.01881465E+01  1.03610989E+01 -2.30290875E-01  7.66168527E-01
  49   49   49     Ge   32  --   5.31927097E+01  2.79153944E+01  2.34333541E-01  1.14818292E+01
  50   50   50     Ge   32  --   5.27819314E+01  2.79301624E+01  7.20253039E-02  1.14599683E+01
  51   51   51     Ge   32  --   5.18862568E+01  2.77983151E+01 -2.23784961E-01  1.14262010E+01
  52   52   52     Ge   32  --   5.22520470E+01  2.78519405E+01  2.07246862E-01  1.14264352E+01
  53   53   53     Sn   50  --   1.71009257E+02  4.56475508E+01  2.27683131E-02  1.25055001E+01
  54   54   54     Sn   50  --   1.67846593E+02  4.73109225E+01 -5.25343426E-02  1.24998519E+01
  55   55   55     Sn   50  --   1.71551667E+02  4.59255911E+01  1.00183928E-01  1.25031820E+01
  56   56   56     Sn   50  --   1.67494492E+02  4.64413319E+01  1.22493403E-01  1.25039465E+01
------------------------------------------------------------------------------------------------
  Sum                            5.32022014E+03  7.68977243E+02 -3.11034531E-12  3.75999991E+02
```

The error bar is the root of the sum of the squares of the two changes in each element's mean. It covers the settings and the choice between these two functionals, and not the choice of how to divide space.

| Element | First run (e) | Lighter settings (e) | HSE06 (e) | ± |
| --- | --- | --- | --- | --- |
| Si | +3.242 | +3.233 | +3.217 | 0.019 |
| Sn | +1.476 | +1.478 | +1.497 | 0.019 |
| Ge | +2.534 | +2.527 | +2.551 | 0.025 |
| O | -1.526 | -1.523 | -1.522 | 0.004 |

Hirshfeld's rule divides space otherwise. It shares the density at each point among the atoms in proportion to their free, neutral densities, and usually gives smaller charges. Here it was applied to the smooth valence density of the first run.

```
* Integrated atomic properties
# Integrable properties 1 to 4
# Id   cp   ncp   Name  Z   mult     Volume            Pop             Lap          electrons
  1    1    1      O    8   --   6.30012478E+01  8.31292552E+00 -2.62763472E+00  6.30007194E+00
  2    2    2      O    8   --   7.01876879E+01  8.29435020E+00 -2.52101209E+00  6.29671097E+00
  3    3    3      O    8   --   6.15084339E+01  8.28748149E+00 -2.57638963E+00  6.29540682E+00
  4    4    4      O    8   --   6.26254514E+01  8.42298759E+00 -2.63975431E+00  6.29202906E+00
  5    5    5      O    8   --   6.23055764E+01  8.27462041E+00 -2.55138600E+00  6.29232918E+00
  6    6    6      O    8   --   6.09544172E+01  8.34337189E+00 -2.97415968E+00  6.24548669E+00
  7    7    7      O    8   --   6.27147098E+01  8.27767444E+00 -2.64036615E+00  6.29752532E+00
  8    8    8      O    8   --   6.97879333E+01  8.27795359E+00 -2.51974941E+00  6.29679184E+00
  9    9    9      O    8   --   6.19221155E+01  8.24806575E+00 -2.56904186E+00  6.29730018E+00
  10   10   10     O    8   --   5.99497035E+01  8.29284028E+00 -3.01038456E+00  6.24731891E+00
  11   11   11     O    8   --   6.20540948E+01  8.30212733E+00 -2.96806057E+00  6.24733298E+00
  12   12   12     O    8   --   6.41090223E+01  8.58299659E+00 -2.60169782E+00  6.29339747E+00
  13   13   13     O    8   --   6.82776000E+01  8.27942570E+00 -2.54569108E+00  6.29599571E+00
  14   14   14     O    8   --   6.50385074E+01  8.32259837E+00 -2.97080603E+00  6.24863120E+00
  15   15   15     O    8   --   5.60213715E+01  8.29355350E+00 -2.84614053E+00  6.29835005E+00
  16   16   16     O    8   --   5.79555377E+01  8.27284017E+00 -2.45265294E+00  6.33860661E+00
  17   17   17     O    8   --   6.77867572E+01  8.34401327E+00 -2.13051926E+00  6.37375384E+00
  18   18   18     O    8   --   6.58802610E+01  8.35260259E+00 -2.57828667E+00  6.33183134E+00
  19   19   19     O    8   --   6.10982587E+01  8.33607676E+00 -3.03416416E+00  6.25066987E+00
  20   20   20     O    8   --   7.10868954E+01  8.27552091E+00 -2.51905167E+00  6.29683472E+00
  21   21   21     O    8   --   6.23718349E+01  8.26228953E+00 -2.56688664E+00  6.29591889E+00
  22   22   22     O    8   --   6.09107326E+01  8.48395134E+00 -3.03130999E+00  6.25012607E+00
  23   23   23     O    8   --   6.32853520E+01  8.26453411E+00 -2.56097706E+00  6.29218179E+00
  24   24   24     O    8   --   6.15286492E+01  8.28556295E+00 -2.97016282E+00  6.24589092E+00
  25   25   25     O    8   --   6.25024658E+01  8.29836155E+00 -2.64739442E+00  6.29710846E+00
  26   26   26     O    8   --   6.76510745E+01  8.32617824E+00 -2.94762070E+00  6.25393813E+00
  27   27   27     O    8   --   6.06260528E+01  8.26356920E+00 -2.95772078E+00  6.25275129E+00
  28   28   28     O    8   --   6.03527413E+01  8.34764140E+00 -3.00934281E+00  6.24879401E+00
  29   29   29     O    8   --   6.20494317E+01  8.24525129E+00 -2.95840732E+00  6.24825927E+00
  30   30   30     O    8   --   6.20402835E+01  8.28388892E+00 -2.95954193E+00  6.24767664E+00
  31   31   31     O    8   --   6.54326554E+01  8.30329780E+00 -2.98132597E+00  6.24909628E+00
  32   32   32     O    8   --   6.51180101E+01  8.31017764E+00 -2.97087472E+00  6.24903314E+00
  33   33   33     O    8   --   5.59320992E+01  8.29291209E+00 -2.83556893E+00  6.29948333E+00
  34   34   34     O    8   --   5.60359230E+01  8.33555586E+00 -2.85382518E+00  6.29936510E+00
  35   35   35     O    8   --   6.54158472E+01  8.43453274E+00 -2.59984777E+00  6.33351311E+00
  36   36   36     O    8   --   6.62322207E+01  8.42900965E+00 -2.58005956E+00  6.33382939E+00
  37   37   37     Si   14  --   1.27615327E+02  1.31680460E+01  5.84701534E+00  3.57856347E+00
  38   38   38     Si   14  --   1.32097514E+02  1.32551035E+01  5.84815915E+00  3.57625584E+00
  39   39   39     Si   14  --   1.28644873E+02  1.34574365E+01  5.96756930E+00  3.58845470E+00
  40   40   40     Si   14  --   1.30500820E+02  1.34196796E+01  5.89369633E+00  3.52333699E+00
  41   41   41     Si   14  --   1.31382191E+02  1.31197559E+01  5.97502737E+00  3.55985018E+00
  42   42   42     Si   14  --   1.28315241E+02  1.35100903E+01  5.85087012E+00  3.57892539E+00
  43   43   43     Si   14  --   1.28352143E+02  1.32957433E+01  5.85819672E+00  3.56467827E+00
  44   44   44     Si   14  --   1.35643853E+02  1.30776423E+01  5.84440416E+00  3.54553229E+00
  45   45   45     Si   14  --   1.32533246E+02  1.33796711E+01  5.83419044E+00  3.57880968E+00
  46   46   46     Si   14  --   1.32319330E+02  1.30541049E+01  5.91190437E+00  3.53749546E+00
  47   47   47     Si   14  --   1.32049494E+02  1.31183723E+01  5.89299271E+00  3.52252823E+00
  48   48   48     Si   14  --   1.35535534E+02  1.31900937E+01  5.93960331E+00  3.51246481E+00
  49   49   49     Ge   32  --   1.40491042E+02  3.36511060E+01  4.07597726E+00  1.33144687E+01
  50   50   50     Ge   32  --   1.47360976E+02  3.03887932E+01  4.07188687E+00  1.32947645E+01
  51   51   51     Ge   32  --   1.45328899E+02  3.02195841E+01  4.17056149E+00  1.32580342E+01
  52   52   52     Ge   32  --   1.48133869E+02  3.02854394E+01  4.14705735E+00  1.32550231E+01
  53   53   53     Sn   50  --   2.25034047E+02  4.99875945E+01  2.91093330E+00  1.35016126E+01
  54   54   54     Sn   50  --   2.20861685E+02  4.75600524E+01  2.88230745E+00  1.34869863E+01
  55   55   55     Sn   50  --   2.24278532E+02  4.77923382E+01  2.85100813E+00  1.34822802E+01
  56   56   56     Sn   50  --   2.21990573E+02  4.81262590E+01  2.93445459E+00  1.35065914E+01
------------------------------------------------------------------------------------------------
  Sum                            5.32022014E+03  7.76617647E+02 -1.11854082E-10  3.75999997E+02
```

critic2 took 17.5 s, reading the grids included, with 16 threads (AMD EPYC).

| Element | Valence | Mean N | Hirshfeld charge (e) | Bader charge (e) |
| --- | --- | --- | --- | --- |
| Si | 4 | 3.556 | +0.444 | +3.242 |
| Sn | 14 | 13.494 | +0.506 | +1.476 |
| Ge | 14 | 13.281 | +0.719 | +2.534 |
| O | 6 | 6.284 | -0.284 | -1.526 |

The nominal charges are oxidation states that were assumed with the composition, and not calculated, so they need not be this structure's. Against them the mean Bader charges are Si +3.24 for +4 (81%), Sn +1.48 for +2 (74%), Ge +2.53 for +4 (63%) and O -1.53 for -2 (76%).

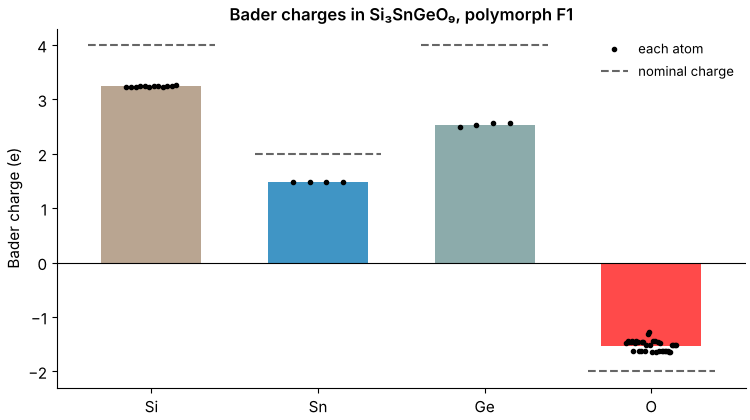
Ordering F1-127 (P1). The Bader charge of each atom (dots) and each element's mean (bars), with the assumed nominal charges (dashed).

Neighbours are pairs with no third atom in the sphere that they span, and within 1.2 times either atom's nearest distance, with each distance scaled by the two covalent radii. A contact with under a fifth of the density of the densest one between the same elements is left out, as is one whose line dips twice. Along each pair's straight line the density of all electrons was interpolated, and its least value found. That lies close to the bond critical point of an unbent bond. It is low where closed shells touch, and higher where electrons are shared. Its place divides the distance into two radii.

| Pair | Distance (Å) | In the cell | Least density (e/Å³) | First radius (Å) | Second radius (Å) |
| --- | --- | --- | --- | --- | --- |
| Ge1–O17 | 1.703 | 1 | 1.206 | 0.82 | 0.89 |
| Ge4–O23 | 1.726 | 1 | 1.126 | 0.83 | 0.90 |
| Ge3–O3 | 1.729 | 1 | 1.125 | 0.83 | 0.90 |
| Ge4–O21 | 1.729 | 1 | 1.125 | 0.83 | 0.90 |
| Ge3–O5 | 1.731 | 1 | 1.117 | 0.83 | 0.90 |
| Ge2–O13 | 1.740 | 1 | 1.092 | 0.84 | 0.90 |
| Ge2–O16 | 1.740 | 1 | 1.111 | 0.84 | 0.90 |
| Ge2–O8 | 1.747 | 1 | 1.081 | 0.84 | 0.91 |
| Ge1–O12 | 1.750 | 1 | 1.073 | 0.84 | 0.91 |
| Ge2–O1 | 1.750 | 1 | 1.067 | 0.84 | 0.91 |
| Ge4–O20 | 1.750 | 1 | 1.074 | 0.84 | 0.91 |
| Ge3–O2 | 1.751 | 1 | 1.074 | 0.84 | 0.91 |
| Ge3–O7 | 1.753 | 1 | 1.056 | 0.84 | 0.91 |
| Ge4–O25 | 1.753 | 1 | 1.055 | 0.84 | 0.91 |
| Ge1–O9 | 1.764 | 1 | 1.030 | 0.85 | 0.92 |
| Ge1–O4 | 1.777 | 1 | 1.010 | 0.85 | 0.92 |
| Si1–O18 | 1.583 | 1 | 1.191 | 0.66 | 0.92 |
| Si6–O36 | 1.585 | 1 | 1.187 | 0.67 | 0.92 |
| Si7–O35 | 1.585 | 1 | 1.187 | 0.67 | 0.92 |
| Si10–O31 | 1.612 | 1 | 1.079 | 0.68 | 0.93 |
| Si12–O24 | 1.612 | 1 | 1.083 | 0.68 | 0.93 |
| Si12–O27 | 1.612 | 1 | 1.094 | 0.68 | 0.93 |
| Si5–O6 | 1.614 | 1 | 1.081 | 0.68 | 0.94 |
| Si4–O11 | 1.615 | 1 | 1.087 | 0.68 | 0.94 |
| Si4–O14 | 1.615 | 1 | 1.078 | 0.68 | 0.94 |
| Si9–O32 | 1.615 | 1 | 1.073 | 0.68 | 0.94 |
| Si11–O32 | 1.615 | 1 | 1.077 | 0.68 | 0.94 |
| Si11–O24 | 1.615 | 1 | 1.072 | 0.68 | 0.94 |
| Si8–O31 | 1.616 | 1 | 1.067 | 0.68 | 0.94 |
| Si2–O14 | 1.617 | 1 | 1.068 | 0.68 | 0.94 |
| Si5–O9 | 1.617 | 1 | 1.088 | 0.68 | 0.94 |
| Si11–O29 | 1.617 | 1 | 1.081 | 0.68 | 0.94 |
| Si3–O13 | 1.618 | 1 | 1.075 | 0.68 | 0.94 |
| Si10–O22 | 1.618 | 1 | 1.083 | 0.68 | 0.94 |
| Si10–O30 | 1.618 | 1 | 1.083 | 0.68 | 0.94 |
| Si4–O6 | 1.619 | 1 | 1.063 | 0.68 | 0.94 |
| Si10–O23 | 1.619 | 1 | 1.068 | 0.68 | 0.94 |
| Si3–O5 | 1.620 | 1 | 1.065 | 0.68 | 0.94 |
| Si3–O12 | 1.620 | 1 | 1.084 | 0.68 | 0.94 |
| Si8–O34 | 1.620 | 1 | 1.095 | 0.68 | 0.94 |
| Si2–O15 | 1.621 | 1 | 1.091 | 0.68 | 0.94 |
| Si9–O33 | 1.621 | 1 | 1.094 | 0.68 | 0.94 |
| Si8–O19 | 1.622 | 1 | 1.052 | 0.68 | 0.94 |
| Si4–O10 | 1.623 | 1 | 1.073 | 0.68 | 0.94 |
| Si11–O28 | 1.624 | 1 | 1.071 | 0.67 | 0.96 |
| Si1–O11 | 1.626 | 1 | 1.052 | 0.67 | 0.96 |
| Si8–O26 | 1.626 | 1 | 1.054 | 0.68 | 0.94 |
| Si3–O4 | 1.627 | 1 | 1.068 | 0.67 | 0.96 |
| Si6–O29 | 1.627 | 1 | 1.048 | 0.68 | 0.94 |
| Si12–O26 | 1.627 | 1 | 1.051 | 0.68 | 0.94 |
| Si9–O25 | 1.628 | 1 | 1.043 | 0.68 | 0.94 |
| Si12–O19 | 1.628 | 1 | 1.035 | 0.68 | 0.94 |
| Si2–O7 | 1.629 | 1 | 1.041 | 0.68 | 0.94 |
| Si7–O30 | 1.630 | 1 | 1.044 | 0.67 | 0.96 |
| Si2–O2 | 1.631 | 1 | 1.049 | 0.67 | 0.96 |
| Si9–O20 | 1.631 | 1 | 1.050 | 0.67 | 0.96 |
| Si5–O8 | 1.632 | 1 | 1.045 | 0.67 | 0.96 |
| Si5–O1 | 1.633 | 1 | 1.033 | 0.67 | 0.96 |
| Si1–O3 | 1.634 | 1 | 1.026 | 0.67 | 0.96 |
| Si7–O27 | 1.634 | 1 | 1.020 | 0.67 | 0.96 |
| Si6–O21 | 1.635 | 1 | 1.024 | 0.67 | 0.96 |
| Si7–O22 | 1.640 | 1 | 1.014 | 0.67 | 0.97 |
| Si1–O10 | 1.645 | 1 | 1.005 | 0.67 | 0.97 |
| Si6–O28 | 1.645 | 1 | 1.007 | 0.67 | 0.97 |
| Sn1–O36 | 2.036 | 1 | 0.686 | 1.04 | 1.00 |
| Sn3–O18 | 2.036 | 1 | 0.686 | 1.04 | 1.00 |
| Sn2–O35 | 2.037 | 1 | 0.684 | 1.04 | 1.00 |
| Sn4–O17 | 2.042 | 1 | 0.677 | 1.04 | 1.00 |
| Sn1–O16 | 2.176 | 1 | 0.501 | 1.11 | 1.07 |
| Sn2–O15 | 2.185 | 1 | 0.490 | 1.11 | 1.07 |
| Sn3–O34 | 2.185 | 1 | 0.492 | 1.11 | 1.07 |
| Sn4–O33 | 2.186 | 1 | 0.489 | 1.11 | 1.07 |
| Sn4–O16 | 2.223 | 1 | 0.454 | 1.13 | 1.09 |
| Sn2–O34 | 2.228 | 1 | 0.447 | 1.14 | 1.09 |
| Sn3–O15 | 2.236 | 1 | 0.441 | 1.14 | 1.10 |
| Sn1–O33 | 2.249 | 1 | 0.429 | 1.15 | 1.10 |

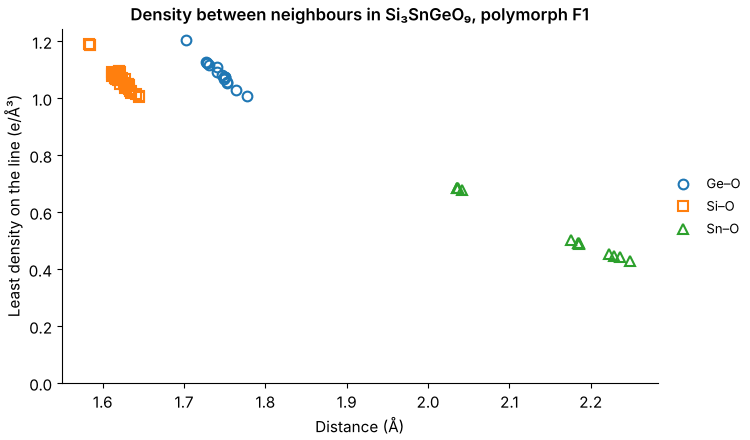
Ordering F1-127 (P1). The least electron density on the straight line between each pair of neighbours, against their distance.

This is the density in e/Å³ along the densest contact of each pair of elements, against the share of the way from the first atom to the second.

| Share | Ge–O, 1.70 Å | Si–O, 1.58 Å | Sn–O, 2.04 Å |
| --- | --- | --- | --- |
| 0.15 | 66.8 | 37.6 | 33.2 |
| 0.20 | 33.3 | 16 | 21.6 |
| 0.25 | 14.3 | 6.48 | 11.8 |
| 0.30 | 6.07 | 2.81 | 5.62 |
| 0.35 | 2.84 | 1.55 | 2.64 |
| 0.40 | 1.64 | 1.21 | 1.35 |
| 0.45 | 1.25 | 1.23 | 0.843 |
| 0.50 | 1.22 | 1.43 | 0.691 |
| 0.55 | 1.39 | 1.75 | 0.733 |
| 0.60 | 1.73 | 2.21 | 0.928 |
| 0.65 | 2.23 | 2.83 | 1.31 |
| 0.70 | 2.97 | 3.69 | 1.96 |
| 0.75 | 3.98 | 4.77 | 2.96 |
| 0.80 | 5.2 | 6.05 | 4.42 |
| 0.85 | 7.05 | 8.43 | 6.26 |

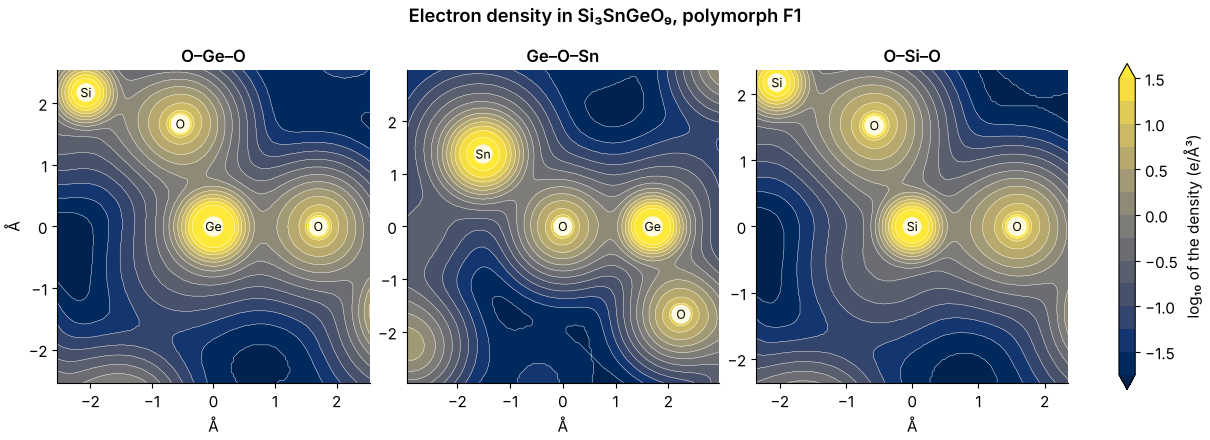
Ordering F1-127 (P1). The density of all electrons in planes through O–Ge–O, Ge–O–Sn and O–Si–O, with contours a quarter of a decade apart. Atoms within 0.35 Å of a plane are labelled.

The electron localisation function, ELF, is near 1 where electrons pair, 0.5 in a uniform gas, and near 0 between closed shells. It was found from the smooth valence orbitals on a grid of 30×50×120 points, so it is only qualitative near a nucleus, and means nothing inside the cores. These are its values along the same lines.

| Share | Ge–O | Si–O | Sn–O |
| --- | --- | --- | --- |
| 0.25 | 0.03 | 0.35 | 0.03 |
| 0.30 | 0.08 | 0.54 | 0.09 |
| 0.35 | 0.16 | 0.69 | 0.17 |
| 0.40 | 0.26 | 0.77 | 0.22 |
| 0.45 | 0.36 | 0.81 | 0.23 |
| 0.50 | 0.49 | 0.84 | 0.26 |
| 0.55 | 0.64 | 0.85 | 0.39 |
| 0.60 | 0.75 | 0.85 | 0.61 |
| 0.65 | 0.79 | 0.83 | 0.77 |
| 0.70 | 0.77 | 0.80 | 0.83 |
| 0.75 | 0.70 | 0.72 | 0.82 |

| Pair | Mean ELF where the density is least |
| --- | --- |
| Ge–O | 0.42 |
| Si–O | 0.80 |
| Sn–O | 0.23 |

Only the outer shell of Si counts in this ELF, which raises it beside that element even where a bond is ionic. A high value there doesn't show covalent bonding.

Its maxima above 0.6 that lie over 0.45 Å from every nucleus mark bonding pairs, lone pairs, or the closed outer shell of an anion or a cation. One this close to a heavy atom can lie inside its core. In a void with almost no density the function is unreliable. Those over 0.5 Å beyond the nearest atom's covalent radius aren't listed. This is the highest beside each site.

| Nearest site | ELF | Fractional position | Distance (Å) | Next nearest | Its distance (Å) |
| --- | --- | --- | --- | --- | --- |
| O20 | 0.88 | 0.567 0.840 0.983 | 0.62 | Si9 | 2.01 |
| O8 | 0.88 | 0.533 0.620 0.533 | 0.61 | Si5 | 1.96 |
| O2 | 0.88 | 0.500 0.380 0.467 | 0.58 | Si2 | 1.96 |
| O12 | 0.88 | 0.067 0.220 0.692 | 0.64 | Si3 | 2.02 |
| O9 | 0.88 | 0.567 0.040 0.550 | 0.62 | Si5 | 1.99 |
| O23 | 0.88 | 0.067 0.620 0.033 | 0.58 | Si10 | 1.94 |
| O5 | 0.88 | 0.100 0.100 0.533 | 0.63 | Si3 | 1.99 |
| O21 | 0.88 | 0.400 0.460 0.950 | 0.60 | Ge4 | 1.95 |
| O3 | 0.88 | 0.433 0.960 0.442 | 0.57 | Si1 | 1.95 |
| O13 | 0.88 | 0.000 0.480 0.567 | 0.63 | Ge2 | 2.00 |
| O4 | 0.88 | 0.600 0.340 0.617 | 0.61 | Ge1 | 1.93 |
| O1 | 0.88 | 0.033 0.860 0.625 | 0.64 | Ge2 | 2.00 |
| O25 | 0.88 | 0.000 0.680 0.867 | 0.60 | Si9 | 1.93 |
| O7 | 0.88 | 0.000 0.180 0.367 | 0.57 | Si2 | 1.93 |
| O30 | 0.88 | 0.033 0.720 0.192 | 0.64 | Si7 | 1.90 |
| O26 | 0.88 | 0.500 0.140 0.033 | 0.59 | Si12 | 1.87 |
| O11 | 0.88 | 0.933 0.800 0.317 | 0.60 | Si4 | 1.88 |
| O29 | 0.88 | 0.933 0.300 0.817 | 0.64 | Si11 | 1.94 |
| O17 | 0.88 | 0.667 0.080 0.750 | 0.63 | Ge1 | 2.06 |
| O27 | 0.87 | 0.600 0.540 0.058 | 0.61 | Si7 | 1.88 |
| O28 | 0.87 | 0.433 0.140 0.858 | 0.61 | Si11 | 1.96 |
| O6 | 0.87 | 0.933 0.880 0.467 | 0.64 | Si5 | 1.92 |
| O32 | 0.87 | 0.000 0.020 0.908 | 0.62 | Si9 | 1.90 |
| O14 | 0.87 | 0.000 0.520 0.408 | 0.61 | Si2 | 1.90 |
| O10 | 0.87 | 0.433 0.640 0.358 | 0.63 | Si4 | 1.98 |
| O22 | 0.87 | 0.533 0.840 0.158 | 0.62 | Si10 | 1.89 |
| O24 | 0.87 | 0.933 0.360 0.975 | 0.61 | Si12 | 1.85 |
| O31 | 0.87 | 0.033 0.980 0.083 | 0.58 | Si8 | 1.83 |
| O36 | 0.87 | 0.300 0.440 0.758 | 0.62 | Si6 | 1.97 |
| O18 | 0.87 | 0.300 0.960 0.258 | 0.61 | Si1 | 1.99 |
| O35 | 0.87 | 0.700 0.540 0.242 | 0.62 | Si7 | 2.00 |
| O16 | 0.87 | 0.500 0.740 0.683 | 0.60 | Ge2 | 1.92 |
| O19 | 0.87 | 0.000 0.320 0.125 | 0.57 | Si12 | 1.86 |
| O33 | 0.86 | 0.667 0.820 0.850 | 0.74 | Si9 | 0.89 |
| O34 | 0.86 | 0.300 0.180 0.208 | 0.64 | Si8 | 1.92 |
| O15 | 0.86 | 0.667 0.320 0.350 | 0.76 | Si2 | 0.87 |
| Sn1 | 0.83 | 0.967 0.560 0.717 | 1.53 | O16 | 2.50 |
| Sn3 | 0.83 | 0.967 0.060 0.217 | 1.51 | O34 | 2.47 |
| Sn2 | 0.82 | 0.033 0.460 0.283 | 1.49 | O35 | 2.52 |
| Sn4 | 0.81 | 0.033 0.980 0.783 | 1.48 | O17 | 2.45 |

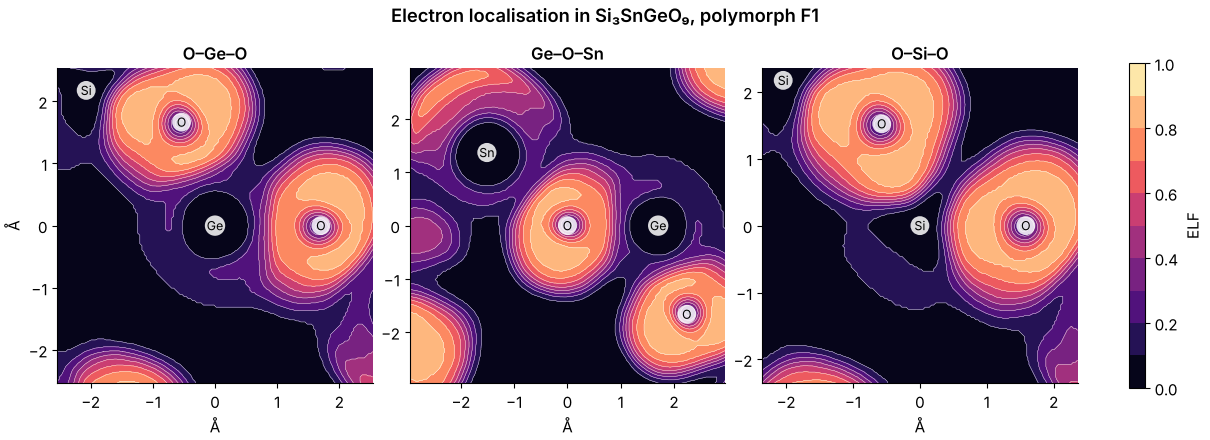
Ordering F1-127 (P1). The electron localisation function of the valence electrons in planes through O–Ge–O, Ge–O–Sn and O–Si–O. Atoms within 0.35 Å of a plane are labelled, and values inside their cores mean nothing. Any specks or ragged edges where the density is low are numerical noise.

VASP averages an electron's electrostatic energy in the smooth density over a small sphere round each nucleus. Between atoms of one element, a lower energy tends to bind the core electrons more tightly. It isn't a core level, which also feels exchange and correlation, and the true shape of the atom's own shells inside its sphere. So calculated core levels can split by more or less. These are VASP's values in eV, with the atoms in order of atomic number.

```
 average (electrostatic) potential at core
       1-121.5761       2-121.4490       3-121.3155       4-121.4901       5-121.4599
       6-121.4530       7-121.5969       8-121.4451       9-121.2958      10-121.4348
      11-121.3477      12-121.3813      13-121.5554      14-121.5318      15-121.0608
      16-121.2190      17-120.4723      18-120.2420      19-121.5147      20-121.4765
      21-121.3144      22-121.3642      23-121.4243      24-121.4011      25-121.6206
      26-121.3561      27-121.2045      28-121.4152      29-121.3668      30-121.2932
      31-121.4904      32-121.5352      33-121.0651      34-120.9956      35-120.1933
      36-120.2574      37 -89.0276      38 -89.3914      39 -89.3486      40 -89.4773
      41 -89.4316      42 -89.0417      43 -89.0116      44 -89.3972      45 -89.3918
      46 -89.3816      47 -89.4697      48 -89.4785      49 -36.8746      50 -37.1840
      51 -37.2286      52 -37.2261      53 -82.2543      54 -82.1849      55 -82.2179
      56 -82.2583
```

| Site | Energy at the core (eV) | Below the element's mean (eV) | Madelung potential of the Bader charges (V) | Of the nominal charges (V) |
| --- | --- | --- | --- | --- |
| Si1 | -89.028 | -0.29 | -38.28 | -48.23 |
| Si2 | -89.391 | +0.07 | -37.74 | -47.56 |
| Si3 | -89.349 | +0.03 | -37.24 | -46.81 |
| Si4 | -89.477 | +0.16 | -38.47 | -47.46 |
| Si5 | -89.432 | +0.11 | -37.60 | -46.99 |
| Si6 | -89.042 | -0.28 | -38.25 | -48.39 |
| Si7 | -89.012 | -0.31 | -38.57 | -48.39 |
| Si8 | -89.397 | +0.08 | -38.56 | -48.10 |
| Si9 | -89.392 | +0.07 | -37.56 | -47.71 |
| Si10 | -89.382 | +0.06 | -38.34 | -47.71 |
| Si11 | -89.470 | +0.15 | -38.51 | -47.79 |
| Si12 | -89.478 | +0.16 | -38.72 | -47.81 |
| Sn1 | -82.254 | +0.03 | -16.05 | -22.09 |
| Sn2 | -82.185 | -0.04 | -16.18 | -22.09 |
| Sn3 | -82.218 | -0.01 | -16.15 | -22.10 |
| Sn4 | -82.258 | +0.03 | -15.85 | -22.21 |
| Ge1 | -36.875 | -0.25 | -28.92 | -43.87 |
| Ge2 | -37.184 | +0.06 | -28.99 | -43.50 |
| Ge3 | -37.229 | +0.10 | -29.37 | -43.27 |
| Ge4 | -37.226 | +0.10 | -29.28 | -43.50 |
| O1 | -121.576 | +0.31 | +21.92 | +30.70 |
| O2 | -121.449 | +0.18 | +21.33 | +29.99 |
| O3 | -121.316 | +0.05 | +21.52 | +30.11 |
| O4 | -121.490 | +0.22 | +21.28 | +29.80 |
| O5 | -121.460 | +0.19 | +21.49 | +30.50 |
| O6 | -121.453 | +0.19 | +25.44 | +31.27 |
| O7 | -121.597 | +0.33 | +22.06 | +30.50 |
| O8 | -121.445 | +0.18 | +21.36 | +30.11 |
| O9 | -121.296 | +0.03 | +21.45 | +30.25 |
| O10 | -121.435 | +0.17 | +25.11 | +30.41 |
| O11 | -121.348 | +0.08 | +25.12 | +30.50 |
| O12 | -121.381 | +0.11 | +21.20 | +29.67 |
| O13 | -121.555 | +0.29 | +21.65 | +30.46 |
| O14 | -121.532 | +0.26 | +25.63 | +31.27 |
| O15 | -121.061 | -0.21 | +19.06 | +24.35 |
| O16 | -121.219 | -0.05 | +15.03 | +23.38 |
| O17 | -120.472 | -0.79 | +14.19 | +22.68 |
| O18 | -120.242 | -1.03 | +18.70 | +23.81 |
| O19 | -121.515 | +0.25 | +25.83 | +31.18 |
| O20 | -121.477 | +0.21 | +21.54 | +29.87 |
| O21 | -121.314 | +0.05 | +21.53 | +29.87 |
| O22 | -121.364 | +0.10 | +25.13 | +30.40 |
| O23 | -121.424 | +0.16 | +21.57 | +30.10 |
| O24 | -121.401 | +0.13 | +25.34 | +30.85 |
| O25 | -121.621 | +0.35 | +22.22 | +30.37 |
| O26 | -121.356 | +0.09 | +25.29 | +30.66 |
| O27 | -121.204 | -0.06 | +25.27 | +30.69 |
| O28 | -121.415 | +0.15 | +25.08 | +30.07 |
| O29 | -121.367 | +0.10 | +25.12 | +30.31 |
| O30 | -121.293 | +0.03 | +24.99 | +30.16 |
| O31 | -121.490 | +0.22 | +25.59 | +31.04 |
| O32 | -121.535 | +0.27 | +25.80 | +31.07 |
| O33 | -121.065 | -0.20 | +19.25 | +24.10 |
| O34 | -120.996 | -0.27 | +19.02 | +24.16 |
| O35 | -120.193 | -1.07 | +18.81 | +23.83 |
| O36 | -120.257 | -1.01 | +18.71 | +23.75 |

The Madelung potentials are Ewald sums over point charges at the other nuclei. A higher one binds electrons more tightly, but it leaves out the atom's own charge and the shapes of its neighbours, so it need not follow small shifts. Their energy, E = ½ Σ qV, is -27.72 eV per atom with the Bader charges and -46.87 with the nominal ones.

### Means over the orderings

The weights are scaled to add to one: 0.689, 0.178 and 0.133. The spread is the weighted standard deviation.

| Element | Bader charge (e) | Spread between orderings (e) | Volume (Å³) |
| --- | --- | --- | --- |
| Si | +3.244 | 0.001 | 2.94 |
| Sn | +1.476 | 0.001 | 25.34 |
| Ge | +2.522 | 0.006 | 7.89 |
| O | -1.526 | 0.000 | 17.30 |

| Pair | Distance (Å) | Least density (e/Å³) | Orderings that have it |
| --- | --- | --- | --- |
| Ge–O | 1.746 | 1.085 | F1-28 (P1), F1-1 (P-1) and F1-127 (P1) |
| Si–O | 1.620 | 1.070 | F1-28 (P1), F1-1 (P-1) and F1-127 (P1) |
| Sn–O | 2.151 | 0.541 | F1-28 (P1), F1-1 (P-1) and F1-127 (P1) |

## Elastic constants of Si3SnGeO9, polymorph F1

The elastic tensor says how hard the crystal is to deform in each way, and so whether it is mechanically stable, how stiff a polycrystal or a film of it would be, and how fast sound travels in it. It is found here by straining the cell a little, relaxing the atoms and reading the stress.

This polymorph has several orderings, and the values are for one of them: F1-28, 56 atoms in P1, standing for 66% of the weight at 300 K.

### The set-up

The calculations are in VASP, with the projector augmented-wave method, plane waves up to 600 eV and r²SCAN+rVV10. The cell has 56 atoms, and its k-mesh is 4×2×1, centred on Γ. There is no spin polarisation or spin–orbit coupling. Every distorted cell keeps that mesh and the same Fourier grids, of which the finer is 72×120×288, so that the errors of the grids cancel between cells. VASP calculates one fixed geometry at a time, which is called a point, and a quasi-Newton optimiser outside it moves the atoms between points, with a first guess at the curvatures that it corrects as it goes. The first point of a run starts from rough orbitals in PBE.

These settings move the minimum a little, so the cell was relaxed again, from where an earlier relaxation had ended, and then the atoms alone. The points' volumes were 791.51, 807.44, 793.87, 794.22, 793.69, 793.69, 793.69, 793.69, 793.69, 793.69, 793.69, 793.69, 793.69, 793.69, 793.69, 793.69, 793.69, 793.69, 793.69, 793.69, 793.69, 793.69, 793.69, 793.69 and 793.69 Å³. The second is a deliberate change, which tests the stress against the energy. A soft crystal's stress depends strongly on where its atoms sit, so the limit on forces is 3 meV/Å, or 6 after eight points. A relaxation that never meets its limits ends by calculating its best geometry again. VASP's input for the last of these points was:

```
ENCUT = 600
PREC = Normal
LASPH = True
GGA_COMPAT = False
LMAXMIX = 6
LREAL = False
ISIF = 2
ALGO = Normal
EDIFF = 2.8e-06
NELM = 100
NELMIN = 14
NBANDS = 239
ISMEAR = 0
SIGMA = 0.03
NGXF = 72
NGYF = 120
NGZF = 288
NGX = 32
NGY = 54
NGZ = 128
AMIX = 0.4
AMIX_MAG = 0.6
BMIX_MAG = 0.3
AMIN = 0.1
METAGGA = R2SCAN
LUSE_VDW = True
IVDW_NL = 2
BPARAM = 11.95
CPARAM = 0.0093
```

At the first point the electrons settled in these cycles, whose columns are the step, the energy in eV, its change, the change of the band energy, the number of evaluations, and the residuals of the orbitals and of the density:

```
DAV:   1    -0.603756413087E+03   -0.60376E+03   -0.11397E+01  5520   0.286E+01    0.788E+00
DAV:   2    -0.603859850174E+03   -0.10344E+00   -0.14380E+00  5728   0.757E+00    0.660E+00
DAV:   3    -0.603874157596E+03   -0.14307E-01   -0.38264E-01  5760   0.462E+00    0.163E+00
DAV:   4    -0.603874608560E+03   -0.45096E-03   -0.58985E-02  5760   0.213E+00    0.784E-01
DAV:   5    -0.603873800160E+03    0.80840E-03   -0.13433E-02  5760   0.898E-01    0.490E-01
DAV:   6    -0.603873939700E+03   -0.13954E-03   -0.27822E-03  5744   0.409E-01    0.184E-01
DAV:   7    -0.603873973187E+03   -0.33488E-04   -0.12369E-03  5760   0.318E-01    0.143E-01
DAV:   8    -0.603873964596E+03    0.85917E-05   -0.30093E-04  5760   0.887E-02    0.119E-01
DAV:   9    -0.603873977055E+03   -0.12460E-04   -0.34114E-05  3368   0.715E-02    0.107E-01
DAV:  10    -0.603873922484E+03    0.54571E-04   -0.14182E-04  5456   0.127E-01    0.522E-02
DAV:  11    -0.603873934383E+03   -0.11899E-04   -0.16974E-05  3400   0.642E-02    0.242E-02
DAV:  12    -0.603873928242E+03    0.61406E-05   -0.82125E-06  2784   0.313E-02    0.142E-02
DAV:  13    -0.603873926892E+03    0.13507E-05   -0.49370E-06  2488   0.297E-02
```

For each point the next listing has VASP's last cycle, its energy in eV and its stress, and then the largest force. The stress is in kbar, in the order xx, yy, zz, xy, yz, zx, and is positive in compression. Below, stresses are multiplied by −0.1, to be in GPa and positive in tension, and are put in the order xx, yy, zz, yz, xz, xy.

```
point 1
DAV:  13    -0.603873926892E+03    0.13507E-05   -0.49370E-06  2488   0.297E-02
   1 F= -.60387393E+03 E0= -.60387393E+03  d E =-.226023E-22
  in kB      -1.38605    -1.34280    -1.42035     0.00465     0.05259     0.00194
  largest force 37.2 meV/Å
point 2
DAV:  11    -0.603843087847E+03    0.87641E-06   -0.10625E-05  3056   0.285E-02
   1 F= -.60384309E+03 E0= -.60384309E+03  d E =-.694991E-20
  in kB      -6.45486    -7.17134    -6.21966     0.52303    -0.13782     0.46290
  largest force 119.7 meV/Å
point 3
DAV:  16    -0.603874445240E+03    0.14885E-05   -0.11151E-06  2176   0.143E-02
   1 F= -.60387445E+03 E0= -.60387445E+03  d E =-.434063E-15
  in kB      -2.12784    -2.25263    -2.16221     0.04194    -0.02578     0.06455
  largest force 22.5 meV/Å
point 4
DAV:  11    -0.603874388468E+03   -0.29308E-07   -0.42439E-06  2280   0.278E-02
   1 F= -.60387439E+03 E0= -.60387439E+03  d E =-.495642E-15
  in kB      -2.22652    -2.23649    -2.27657     0.07975    -0.03252     0.02003
  largest force 23.5 meV/Å
point 5
DAV:  10    -0.603875004545E+03   -0.18424E-06   -0.17465E-05  3096   0.256E-02
   1 F= -.60387500E+03 E0= -.60387500E+03  d E =-.442117E-14
  in kB      -2.05941    -2.09470    -2.05410     0.00661    -0.02757    -0.00270
  largest force 9.7 meV/Å
point 6
DAV:   5    -0.603875004848E+03   -0.47730E-07   -0.89125E-07  1920   0.124E-02
   1 F= -.60387500E+03 E0= -.60387500E+03  d E =-.145917E-13
  in kB      -2.04039    -2.07407    -2.02937     0.00611    -0.02414    -0.00203
  largest force 6.4 meV/Å
point 7
DAV:  11    -0.603874710168E+03   -0.27924E-06   -0.83688E-06  2616   0.246E-02
   1 F= -.60387471E+03 E0= -.60387471E+03  d E =-.505231E-13
  in kB      -2.27294    -2.16626    -2.28332     0.00352     0.08540    -0.03233
  largest force 20.6 meV/Å
point 8
DAV:  11    -0.603875059521E+03   -0.40685E-06   -0.37265E-06  2160   0.249E-02
   1 F= -.60387506E+03 E0= -.60387506E+03  d E =-.159815E-11
  in kB      -2.07252    -2.10010    -2.09269     0.03247    -0.00996    -0.01386
  largest force 6.4 meV/Å
point 9
DAV:  10    -0.603874988074E+03   -0.28417E-06   -0.87835E-06  2264   0.263E-02
   1 F= -.60387499E+03 E0= -.60387499E+03  d E =-.584858E-11
  in kB      -2.17831    -2.19345    -2.23606     0.07484     0.02866    -0.04262
  largest force 17.6 meV/Å
point 10
DAV:  14    -0.603875048290E+03   -0.98771E-07   -0.10120E-06  1752   0.141E-02
   1 F= -.60387505E+03 E0= -.60387505E+03  d E =-.113065E-31
  in kB      -2.19684    -2.13798    -2.20458     0.01133     0.05854    -0.03188
  largest force 10.1 meV/Å
point 11
DAV:  14    -0.603874669856E+03   -0.10281E-06   -0.79423E-07  1872   0.105E-02
   1 F= -.60387467E+03 E0= -.60387467E+03  d E =-.195373E-26
  in kB      -1.79210    -2.23422    -1.89941     0.13527    -0.16633     0.03516
  largest force 23.9 meV/Å
point 12
DAV:  14    -0.603875038438E+03   -0.69384E-07   -0.85999E-07  1872   0.133E-02
   1 F= -.60387504E+03 E0= -.60387504E+03  d E =-.295574E-29
  in kB      -2.13370    -2.17929    -2.15875     0.02125     0.01221    -0.01005
  largest force 8.5 meV/Å
point 13
DAV:  14    -0.603874970696E+03   -0.96821E-07   -0.10342E-06  1752   0.139E-02
   1 F= -.60387497E+03 E0= -.60387497E+03  d E =-.621195E-27
  in kB      -2.03284    -2.27658    -2.15080     0.08400    -0.07017     0.01814
  largest force 13.6 meV/Å
point 14
DAV:  14    -0.603875039791E+03   -0.12986E-06   -0.12327E-06  1752   0.152E-02
   1 F= -.60387504E+03 E0= -.60387504E+03  d E =-.510178E-27
  in kB      -2.07048    -2.14939    -2.12231     0.06207    -0.02854    -0.01430
  largest force 8.2 meV/Å
point 15
DAV:  14    -0.603874966614E+03   -0.14699E-06   -0.13794E-06  1776   0.171E-02
   1 F= -.60387497E+03 E0= -.60387497E+03  d E =-.445067E-28
  in kB      -2.11390    -2.25017    -2.14878     0.05392     0.06162    -0.01566
  largest force 14.6 meV/Å
point 16
DAV:  14    -0.603874936615E+03   -0.68459E-07   -0.81086E-07  1872   0.117E-02
   1 F= -.60387494E+03 E0= -.60387494E+03  d E =-.313499E-28
  in kB      -2.28248    -2.22530    -2.25219    -0.00653     0.04086    -0.01516
  largest force 11.0 meV/Å
point 17
DAV:  14    -0.603874959527E+03   -0.97178E-07   -0.94438E-07  1800   0.152E-02
   1 F= -.60387496E+03 E0= -.60387496E+03  d E =-.190341E-25
  in kB      -2.00799    -2.19391    -2.08752     0.14785    -0.07180     0.00854
  largest force 14.9 meV/Å
point 18
DAV:  14    -0.603874972764E+03   -0.12327E-06   -0.15401E-06  1728   0.230E-02
   1 F= -.60387497E+03 E0= -.60387497E+03  d E =-.419252E-26
  in kB      -2.10765    -2.23938    -2.10892     0.09161    -0.00019     0.01087
  largest force 11.9 meV/Å
point 19
DAV:  14    -0.603874969230E+03   -0.12201E-06   -0.12441E-06  1848   0.107E-02
   1 F= -.60387497E+03 E0= -.60387497E+03  d E =-.130389E-27
  in kB      -2.13745    -2.18211    -2.18097     0.06623     0.08173    -0.05824
  largest force 21.4 meV/Å
point 20
DAV:  14    -0.603875020728E+03   -0.13674E-06   -0.12293E-06  1752   0.197E-02
   1 F= -.60387502E+03 E0= -.60387502E+03  d E =-.179987E-26
  in kB      -2.21787    -2.10348    -2.23755     0.01648     0.05043    -0.00082
  largest force 11.9 meV/Å
point 21
DAV:  14    -0.603874868058E+03   -0.15481E-06   -0.16583E-06  1800   0.157E-02
   1 F= -.60387487E+03 E0= -.60387487E+03  d E =-.271626E-25
  in kB      -1.85750    -2.17889    -2.19448     0.17295    -0.07417    -0.09212
  largest force 23.3 meV/Å
point 22
DAV:  14    -0.603875060321E+03   -0.19504E-06   -0.15806E-06  1800   0.198E-02
   1 F= -.60387506E+03 E0= -.60387506E+03  d E =-.550414E-27
  in kB      -2.13703    -2.15578    -2.15559     0.05351     0.03975    -0.02927
  largest force 10.5 meV/Å
point 23
DAV:  14    -0.603875024145E+03   -0.76310E-07   -0.81900E-07  1680   0.134E-02
   1 F= -.60387502E+03 E0= -.60387502E+03  d E =-.643585E-27
  in kB      -2.04448    -2.21444    -2.16461     0.09806     0.01384    -0.05150
  largest force 10.7 meV/Å
point 24
DAV:  14    -0.603875003906E+03   -0.17211E-06   -0.17420E-06  1752   0.156E-02
   1 F= -.60387500E+03 E0= -.60387500E+03  d E =-.122218E-26
  in kB      -2.02663    -2.05770    -2.02088     0.00112    -0.02436    -0.00347
  largest force 12.3 meV/Å
point 25
DAV:  14    -0.603875004646E+03   -0.24789E-07   -0.19580E-07  1584   0.600E-03
   1 F= -.60387500E+03 E0= -.60387500E+03  d E =-.126483E-26
  in kB      -2.03242    -2.06618    -2.02295     0.00602    -0.02479    -0.00282
  largest force 6.6 meV/Å
```

The last point's cell, and its atoms' positions in Å and forces in eV/Å, follow. The atoms are in the order 36 O, 12 Si, 4 Ge and 4 Sn.

```
  volume of cell :      793.69
      direct lattice vectors                 reciprocal lattice vectors
     4.978612124  0.001783821  0.002368995     0.200849790  0.009974980  0.012244228
    -0.408555975  8.225380903  0.000847414    -0.000049044  0.121571293  0.011528024
    -1.090182014 -1.838196317 19.380462270    -0.000024549 -0.000006535  0.051596356

 POSITION                                       TOTAL-FORCE (eV/Angst)
 -----------------------------------------------------------------------------------
     -0.93906      5.32504     11.63998        -0.003022      0.001015      0.002477
      1.94686      1.69534      8.60873         0.000157     -0.000146     -0.000416
      0.80795      7.40816      8.22853         0.000191     -0.000859      0.000506
      1.89570      1.36177     12.26331        -0.000864      0.000550      0.001400
      0.24309      0.59488     10.26069         0.000414     -0.000490     -0.000189
      3.31325      5.78972      9.16963        -0.000645     -0.002208     -0.000475
      4.43887      1.07086      7.79720        -0.000312     -0.002550      0.000058
      1.55843      4.67532     10.78364        -0.003211      0.002811      0.001706
      2.65848     -1.03605     11.13867         0.001744      0.004455     -0.004556
      1.69792      5.20798      7.13021        -0.000068     -0.000982     -0.001317
      4.19801      5.91467      6.72075        -0.000440     -0.000306      0.000129
     -0.49486      0.45420     12.76204        -0.000599      0.002565      0.001294
     -0.14859      2.84207     11.56902        -0.001690      0.000680     -0.005832
      3.62661      3.55802      7.82484         0.001067     -0.001770      0.002017
      2.63873      1.81400      6.05686        -0.000259      0.000896     -0.000372
      0.89070      4.57873     13.33853        -0.004776     -0.001156      0.002589
      2.38957     -0.96844     14.01820         0.002108     -0.003069     -0.000221
      1.13421      7.33829      5.58057         0.000167     -0.000740     -0.000553
     -0.21515      2.30470      2.08540         0.000471      0.002679      0.000094
      1.26074      4.96822     18.45481         0.003187     -0.003273      0.001525
      0.63113      2.29469     17.84182         0.000240     -0.002878      0.000721
      1.90394      6.24167      2.62564        -0.000184      0.002198     -0.000504
      0.33701      5.45188      0.58687        -0.002042      0.001751     -0.000890
      3.13802      0.89969     18.72108        -0.001204      0.001166     -0.000599
      3.63781      4.23501     17.31404         0.002711     -0.000050     -0.001984
      2.28191      1.37891      0.80450         0.000726      0.000059     -0.000587
      2.74813      4.10372      1.45671        -0.001665      0.000201      0.000699
      1.48177      0.14740     16.72317         0.000703     -0.003447     -0.002608
     -0.98952      0.82533     16.29133         0.000662     -0.002618      0.000171
      4.38881      5.52502      3.01298         0.000400      0.001473     -0.000325
     -0.05551      7.79341      1.72728        -0.000113      0.003133      0.001394
      3.36467     -1.46764     17.54073         0.000849     -0.001244      0.003000
      1.71121      5.06051     15.83495         0.001128     -0.000561      0.000892
      1.75216      1.28481      3.64530         0.002697      0.001101     -0.000854
      2.50983      4.08751      4.14580        -0.000698      0.001305      0.001183
      0.89891      2.28524     15.16901         0.000814     -0.002790     -0.001441
      0.72921      6.50607      6.86875        -0.000554     -0.000721     -0.000207
      0.35130      4.35757     11.82511        -0.000038     -0.000121      0.001176
      3.15443      2.03460      7.57817         0.000074     -0.000009     -0.000663
      0.37068      1.32069     11.69719        -0.000418      0.000187      0.000413
      3.20586      5.10889      7.71269        -0.000244      0.000245     -0.000633
      0.72299      0.63423      8.72488         0.000284     -0.000126     -0.000067
      2.78567      5.73861     10.68648        -0.000037     -0.001335      0.000211
      0.50841      1.44228     16.45086        -0.001172     -0.000290      0.001041
      2.88176      4.93716      2.86432         0.000250      0.000469     -0.000040
      2.37563      5.26586     17.29957         0.000021     -0.000934     -0.000619
      0.41188      6.26557      1.98604         0.000153     -0.000400     -0.000303
      2.98546      0.08714     17.32340        -0.000186     -0.000646     -0.000001
      2.82920     -0.10224     12.61702        -0.002810      0.000948      0.001257
      1.07656      1.11723      2.04969        -0.000542      0.000801      0.001329
     -0.03688      3.79128     18.39871         0.005946      0.001224     -0.001784
      3.50136      2.63938      0.91102         0.000222      0.001183      0.000677
      2.40338      3.44470     14.44182         0.001863      0.003487      0.001851
      1.07320      2.92578      4.98349        -0.000970     -0.001589     -0.001559
      3.15346      0.06571      4.77419         0.000562      0.001871     -0.000004
      0.31135      6.26590     14.67658        -0.001046     -0.001148     -0.000211
 -----------------------------------------------------------------------------------
    total drift:                                0.034868      0.002346     -0.009065
```

This is the unstrained structure of polymorph F1. Reduced by its symmetry, with the conventional cell in Å and degrees and one atom of each site, it is:

```
P1; a 4.979, b 8.236, c 19.498, α 95.2, β 93.2, γ 92.8
Si 0.295 0.870 0.354
Si 0.259 0.666 0.610
Si 0.747 0.335 0.391
Si 0.231 0.295 0.604
Si 0.789 0.710 0.398
Si 0.258 0.178 0.450
Si 0.748 0.821 0.551
Si 0.318 0.365 0.849
Si 0.663 0.633 0.148
Si 0.741 0.839 0.893
Si 0.170 0.785 0.102
Si 0.813 0.210 0.894
Sn 0.694 0.585 0.745
Sn 0.306 0.413 0.257
Sn 0.692 0.063 0.246
Sn 0.305 0.931 0.757
Ge 0.722 0.133 0.651
Ge 0.252 0.159 0.106
Ge 0.256 0.673 0.949
Ge 0.741 0.331 0.047
O 0.007 0.782 0.601
O 0.513 0.305 0.444
O 0.337 0.995 0.424
O 0.544 0.307 0.633
O 0.180 0.191 0.529
O 0.835 0.809 0.473
O 0.998 0.220 0.402
O 0.492 0.693 0.556
O 0.660 0.002 0.575
O 0.480 0.715 0.368
O 0.984 0.796 0.347
O 0.061 0.202 0.658
O 0.140 0.479 0.597
O 0.860 0.523 0.404
O 0.622 0.290 0.312
O 0.388 0.710 0.688
O 0.642 0.044 0.723
O 0.369 0.956 0.288
O 0.005 0.304 0.108
O 0.529 0.817 0.952
O 0.368 0.485 0.921
O 0.477 0.789 0.135
O 0.129 0.670 0.030
O 0.868 0.325 0.966
O 0.985 0.714 0.893
O 0.482 0.177 0.041
O 0.611 0.516 0.075
O 0.504 0.211 0.863
O 0.009 0.288 0.841
O 0.973 0.706 0.155
O 0.088 0.967 0.089
O 0.876 0.024 0.905
O 0.588 0.798 0.817
O 0.409 0.198 0.188
O 0.596 0.545 0.214
O 0.389 0.453 0.783
Si has 4 O at 1.58–1.65 Å; Sn has 3 O at 2.03–2.24 Å; Ge has 4 O at 1.70–1.77 Å.
```

Tensors and directions refer to the frame that has x along a and y in the plane of a and b. In it the conventional cell's vectors, in Å, are:

```
a = 4.9786 0.0018 0.0024
b = -0.4086 8.2254 0.0008
c = -1.0902 -1.8382 19.3805
```

### The strained cells

Hooke's law in Voigt's notation is σ = C ε, where the indices 1 to 6 stand for xx, yy, zz, yz, xz and xy, and a shear is the engineering strain, twice the tensor's entry. The symmetry of this cell leaves 21 independent constants. Each strain gives six stresses, and 6 strains fix them all. Each is taken with both signs, and half the difference of the two stresses is used, which cancels the stress at rest and the term of second order. In each run the first point has the atoms carried along by the strain, and the later ones relax them at a fixed cell. The last geometry is calculated again, from its own orbitals, since the stress settles later than the energy. The forces' change between such repeats is their noise, and can take them a little over the limit.

Strain 1 is ε₁ = 1%.

```
point 1
DAV:  23    -0.603799981827E+03   -0.47987E-06   -0.33783E-06  2240   0.209E-02
   1 F= -.60379998E+03 E0= -.60379998E+03  d E =-.257383E-28
  in kB     -31.99544   -12.07459    -9.89652    -1.33760     3.44527    -1.28419
  largest force 345.8 meV/Å
point 2
DAV:  13    -0.603849467986E+03   -0.10751E-05   -0.18141E-05  3360   0.372E-02
   1 F= -.60384947E+03 E0= -.60384947E+03  d E =-.203966E-16
  in kB      -8.08871    -3.90919    -3.28984     0.89734     0.95709    -0.03246
  largest force 51.0 meV/Å
point 3
DAV:  13    -0.603851655331E+03    0.43292E-07   -0.13145E-06  2168   0.191E-02
   1 F= -.60385166E+03 E0= -.60385166E+03  d E =-.169149E-17
  in kB      -9.29352    -3.34573    -3.15513     0.03095     1.07438     0.50138
  largest force 38.4 meV/Å
point 4
DAV:  12    -0.603853328185E+03    0.23517E-06   -0.20702E-06  2208   0.158E-02
   1 F= -.60385333E+03 E0= -.60385333E+03  d E =-.293444E-15
  in kB     -10.59701    -3.71337    -3.13947     0.33602     1.22769     0.11364
  largest force 12.3 meV/Å
point 5
DAV:  14    -0.603853408945E+03   -0.86795E-07   -0.90737E-07  1848   0.136E-02
   1 F= -.60385341E+03 E0= -.60385341E+03  d E =-.293415E-11
  in kB     -10.59390    -4.09855    -3.49846     0.41701     1.19265     0.06000
  largest force 12.9 meV/Å
point 6
DAV:  14    -0.603853472916E+03   -0.10426E-06   -0.75626E-07  1824   0.118E-02
   1 F= -.60385347E+03 E0= -.60385347E+03  d E =-.241731E-30
  in kB     -10.57755    -3.86907    -3.33317     0.32930     1.19147     0.15750
  largest force 4.9 meV/Å
point 7
DAV:  14    -0.603853462726E+03   -0.62515E-07   -0.74305E-07  1680   0.122E-02
   1 F= -.60385346E+03 E0= -.60385346E+03  d E =-.658716E-28
  in kB     -10.66775    -3.87584    -3.35097     0.27416     1.20503     0.16068
  largest force 10.1 meV/Å
point 8
DAV:  14    -0.603853470258E+03   -0.61635E-07   -0.77227E-07  1656   0.153E-02
   1 F= -.60385347E+03 E0= -.60385347E+03  d E =-.923726E-26
  in kB     -10.66661    -3.89659    -3.36582     0.31101     1.22616     0.14737
  largest force 8.3 meV/Å
point 9
DAV:  14    -0.603853429805E+03   -0.17719E-06   -0.14682E-06  1776   0.168E-02
   1 F= -.60385343E+03 E0= -.60385343E+03  d E =-.236870E-23
  in kB     -10.50822    -3.84003    -3.27863     0.35065     1.17084     0.13020
  largest force 11.3 meV/Å
point 10
DAV:  14    -0.603853457048E+03   -0.99753E-07   -0.12123E-06  1776   0.165E-02
   1 F= -.60385346E+03 E0= -.60385346E+03  d E =-.183007E-22
  in kB     -10.51044    -3.92861    -3.38517     0.33328     1.17073     0.12671
  largest force 7.2 meV/Å
point 11
DAV:  14    -0.603853416095E+03   -0.13987E-06   -0.21594E-06  1848   0.182E-02
   1 F= -.60385342E+03 E0= -.60385342E+03  d E =-.500655E-23
  in kB     -10.75688    -3.83126    -3.39489     0.26368     1.25120     0.15899
  largest force 14.1 meV/Å
point 12
DAV:  14    -0.603853475365E+03   -0.13398E-06   -0.15284E-06  1800   0.174E-02
   1 F= -.60385348E+03 E0= -.60385348E+03  d E =-.122975E-21
  in kB     -10.61642    -3.96180    -3.36267     0.31778     1.21367     0.13484
  largest force 8.6 meV/Å
point 13
DAV:  14    -0.603853377230E+03   -0.14481E-06   -0.12272E-06  1848   0.141E-02
   1 F= -.60385338E+03 E0= -.60385338E+03  d E =-.152449E-20
  in kB     -10.47976    -3.78612    -3.39134     0.33872     1.16865     0.10741
  largest force 15.6 meV/Å
point 14
DAV:  14    -0.603853490521E+03   -0.73902E-07   -0.10896E-06  1728   0.153E-02
   1 F= -.60385349E+03 E0= -.60385349E+03  d E =-.238781E-21
  in kB     -10.61902    -3.88855    -3.41986     0.31463     1.20813     0.12448
  largest force 5.0 meV/Å
point 15
DAV:  14    -0.603853469894E+03   -0.12211E-06   -0.93466E-07  1656   0.172E-02
   1 F= -.60385347E+03 E0= -.60385347E+03  d E =-.528733E-21
  in kB     -10.67842    -3.84122    -3.42783     0.28891     1.23919     0.11282
  largest force 10.3 meV/Å
point 16
DAV:  14    -0.603853473648E+03   -0.11015E-06   -0.10460E-06  1704   0.162E-02
   1 F= -.60385347E+03 E0= -.60385347E+03  d E =-.114011E-20
  in kB     -10.55723    -3.86552    -3.37411     0.32621     1.18974     0.12319
  largest force 9.2 meV/Å
point 17
DAV:  14    -0.603853436634E+03   -0.13836E-06   -0.14078E-06  1800   0.173E-02
   1 F= -.60385344E+03 E0= -.60385344E+03  d E =-.147361E-20
  in kB     -10.61773    -3.85861    -3.47062     0.35275     1.20006     0.09312
  largest force 8.2 meV/Å
point 18
DAV:  14    -0.603853470782E+03   -0.11487E-06   -0.10940E-06  1776   0.142E-02
   1 F= -.60385347E+03 E0= -.60385347E+03  d E =-.629989E-21
  in kB     -10.69719    -3.91020    -3.41555     0.30645     1.22019     0.17441
  largest force 4.3 meV/Å
point 19
DAV:  14    -0.603853471268E+03   -0.11954E-07   -0.13220E-07  1584   0.506E-03
   1 F= -.60385347E+03 E0= -.60385347E+03  d E =-.677525E-21
  in kB     -10.69434    -3.90696    -3.41057     0.30595     1.22029     0.17430
  largest force 4.0 meV/Å
```

The last point's cell, positions and forces are:

```
  volume of cell :      801.63
      direct lattice vectors                 reciprocal lattice vectors
     5.028398200  0.001783800  0.002369000     0.198861180  0.009974981  0.012244228
    -0.412641600  8.225380900  0.000847400    -0.000048558  0.121571293  0.011528024
    -1.101083800 -1.838196300 19.380462300    -0.000024306 -0.000006535  0.051596356

 POSITION                                       TOTAL-FORCE (eV/Angst)
 -----------------------------------------------------------------------------------
     -0.93470      5.32431     11.62231        -0.000670     -0.001191      0.000438
      1.94498      1.68501      8.58624        -0.000069     -0.001677      0.000015
      0.78622      7.40103      8.23205         0.000858      0.000519     -0.002041
      1.90345      1.35438     12.28254         0.000828     -0.000151     -0.000461
      0.26602      0.59039     10.27227         0.000359     -0.002899      0.000768
      3.33342      5.79075      9.16278        -0.000443      0.000083     -0.000669
      4.46266      1.07096      7.82588        -0.000579     -0.000179     -0.000080
      1.58777      4.69681     10.80414        -0.000499      0.000061     -0.000136
      2.72302     -1.01995     11.13242        -0.000136      0.001384      0.000083
      1.72873      5.22603      7.11567        -0.000555     -0.000356     -0.000236
      4.25373      5.88901      6.72293        -0.000016     -0.000038     -0.000687
     -0.51104      0.48098     12.76731         0.000018     -0.000644      0.000391
     -0.12017      2.84986     11.55849         0.000046     -0.000513     -0.003006
      3.63107      3.55180      7.82839        -0.000160     -0.000774      0.000885
      2.68183      1.80417      6.04974        -0.000455     -0.001034      0.001250
      0.88485      4.58343     13.34526        -0.002171      0.000253      0.000258
      2.43256     -0.98111     14.00766         0.002403     -0.001072      0.000496
      1.11939      7.35062      5.58572         0.001077     -0.000446      0.000259
     -0.20695      2.29788      2.06680         0.000690      0.000421     -0.000257
      1.26535      4.95522     18.45087        -0.000329      0.000666     -0.000105
      0.61513      2.28995     17.84222         0.000734     -0.000361      0.001152
      1.90629      6.22300      2.64049         0.000556      0.000890     -0.000760
      0.35460      5.43937      0.59398         0.000330      0.001412     -0.001289
      3.15277      0.91194     18.71226         0.000247      0.000922      0.000611
      3.66630      4.24365     17.33322         0.000229     -0.000728      0.000825
      2.31566      1.38523      0.80762         0.000072     -0.000164      0.000378
      2.79322      4.10490      1.45599         0.000798     -0.000011     -0.000219
      1.51267      0.16434     16.70557        -0.000993      0.000128      0.000941
     -0.98324      0.80186     16.29554         0.000072      0.000159      0.001481
      4.41553      5.54526      3.00665        -0.000320      0.000955     -0.001649
     -0.02775      7.79188      1.71400         0.000924     -0.000094     -0.000857
      3.36893     -1.46683     17.55307         0.000294      0.002238      0.001558
      1.73635      5.05858     15.83796         0.001312     -0.000113     -0.000232
      1.76679      1.28369      3.63889        -0.002705      0.000386      0.001831
      2.55619      4.07775      4.14348         0.002005      0.001510     -0.000889
      0.88607      2.29385     15.17081        -0.003343      0.002093      0.000699
      0.72743      6.50260      6.86945        -0.000072      0.001170      0.000772
      0.36349      4.36927     11.82336        -0.000058      0.000446      0.000341
      3.17432      2.02409      7.58032         0.000292      0.000185     -0.000499
      0.38135      1.32379     11.70542         0.000354      0.000530      0.000562
      3.23299      5.10818      7.70660         0.000356      0.000123     -0.000007
      0.71632      0.63138      8.72723         0.000740     -0.000255     -0.000951
      2.82688      5.74535     10.68708         0.000263     -0.000877     -0.000558
      0.50793      1.43941     16.44990        -0.000371     -0.000327      0.000796
      2.91432      4.93810      2.86382         0.000510      0.000475     -0.000603
      2.39237      5.26095     17.30820         0.000005     -0.000618      0.000340
      0.41805      6.25999      1.98949        -0.000006      0.000125     -0.000401
      3.01195      0.09099     17.31848         0.000353     -0.000585      0.000129
      2.86876     -0.09377     12.61735        -0.000003     -0.001485     -0.001215
      1.09584      1.12083      2.03910        -0.001178      0.000268     -0.001021
     -0.04449      3.79032     18.39966         0.000343      0.000175     -0.000224
      3.54351      2.63914      0.90962        -0.001176     -0.002365      0.000391
      2.40007      3.44078     14.43935        -0.001601     -0.001110     -0.000252
      1.11368      2.92397      4.98520         0.001515      0.000972      0.000965
      3.15768      0.04831      4.76899        -0.001076      0.000152     -0.000324
      0.34091      6.27737     14.68295         0.000402      0.001362      0.001009
 -----------------------------------------------------------------------------------
    total drift:                                0.040573     -0.006745     -0.005396
```

Strain 1 reversed is ε₁ = −1%.

```
point 1
DAV:  14    -0.603797115213E+03   -0.57996E-06   -0.29150E-06  2400   0.240E-02
   1 F= -.60379712E+03 E0= -.60379712E+03  d E =-.126491E-12
  in kB      29.60125     8.67917     6.39427     1.51079    -3.78018     1.46723
  largest force 382.3 meV/Å
point 2
DAV:  14    -0.603791903809E+03    0.26529E-05   -0.31828E-06  2320   0.293E-02
   1 F= -.60379190E+03 E0= -.60379190E+03  d E =-.660533E-27
  in kB      -3.69931    -3.06744    -6.21671    -3.46390     1.55674     0.30411
  largest force 417.8 meV/Å
point 3
DAV:  14    -0.603833871096E+03   -0.86647E-06   -0.76480E-06  2592   0.303E-02
   1 F= -.60383387E+03 E0= -.60383387E+03  d E =-.301945E-29
  in kB       0.75761    -4.10318    -2.04518     0.64948    -1.29155    -1.26703
  largest force 184.0 meV/Å
point 4
DAV:  11    -0.603854025485E+03   -0.53750E-06   -0.51232E-06  2512   0.303E-02
   1 F= -.60385403E+03 E0= -.60385403E+03  d E =-.657138E-22
  in kB       5.20205    -0.78307    -1.29135    -0.37281    -0.93008    -0.48724
  largest force 56.6 meV/Å
point 5
DAV:  14    -0.603851091691E+03   -0.29122E-06   -0.16052E-06  2160   0.155E-02
   1 F= -.60385109E+03 E0= -.60385109E+03  d E =-.233719E-20
  in kB       7.73495     1.29443    -0.83125    -0.16508    -1.17800     0.20453
  largest force 70.2 meV/Å
point 6
DAV:  14    -0.603855630893E+03    0.21508E-07   -0.11313E-06  2160   0.134E-02
   1 F= -.60385563E+03 E0= -.60385563E+03  d E =-.258284E-20
  in kB       6.62820    -0.08034    -0.78996    -0.08950    -1.05369    -0.27939
  largest force 14.3 meV/Å
point 7
DAV:  14    -0.603855667787E+03   -0.90964E-07   -0.70158E-07  1896   0.115E-02
   1 F= -.60385567E+03 E0= -.60385567E+03  d E =-.205655E-18
  in kB       6.47047    -0.30906    -1.10140    -0.13591    -1.13138    -0.24506
  largest force 8.4 meV/Å
point 8
DAV:  14    -0.603855704171E+03   -0.87988E-07   -0.78997E-07  1776   0.109E-02
   1 F= -.60385570E+03 E0= -.60385570E+03  d E =-.172876E-17
  in kB       6.04957    -0.32022    -1.28399    -0.16857    -1.09017    -0.26041
  largest force 9.4 meV/Å
point 9
DAV:  14    -0.603849511245E+03   -0.30057E-06   -0.22994E-06  2208   0.205E-02
   1 F= -.60384951E+03 E0= -.60384951E+03  d E =-.168266E-17
  in kB       3.67145    -0.31156    -2.17037    -0.39755    -0.87402    -0.33477
  largest force 75.9 meV/Å
point 10
DAV:  14    -0.603855517453E+03   -0.10527E-06   -0.22865E-06  2224   0.174E-02
   1 F= -.60385552E+03 E0= -.60385552E+03  d E =-.392121E-16
  in kB       5.68971    -0.09262    -1.13933    -0.20746    -1.02134    -0.25210
  largest force 17.1 meV/Å
point 11
DAV:  14    -0.603855758583E+03   -0.84445E-07   -0.10125E-06  1872   0.109E-02
   1 F= -.60385576E+03 E0= -.60385576E+03  d E =-.143221E-15
  in kB       6.12042    -0.15046    -1.10054    -0.15963    -1.05486    -0.27095
  largest force 7.9 meV/Å
point 12
DAV:  14    -0.603855777999E+03   -0.83259E-07   -0.84048E-07  1728   0.140E-02
   1 F= -.60385578E+03 E0= -.60385578E+03  d E =-.347922E-15
  in kB       6.01710    -0.13460    -0.99806    -0.16960    -1.03251    -0.26151
  largest force 8.0 meV/Å
point 13
DAV:  14    -0.603855777585E+03   -0.91910E-07   -0.10073E-06  1704   0.140E-02
   1 F= -.60385578E+03 E0= -.60385578E+03  d E =-.100222E-14
  in kB       6.12458    -0.14904    -1.04217    -0.18199    -1.04609    -0.24107
  largest force 11.1 meV/Å
point 14
DAV:  14    -0.603855749737E+03   -0.11859E-06   -0.14774E-06  1704   0.174E-02
   1 F= -.60385575E+03 E0= -.60385575E+03  d E =-.402116E-14
  in kB       6.28449    -0.08019    -1.11795    -0.16411    -1.04938    -0.30153
  largest force 14.1 meV/Å
point 15
DAV:  14    -0.603855738759E+03   -0.90586E-07   -0.96933E-07  1824   0.155E-02
   1 F= -.60385574E+03 E0= -.60385574E+03  d E =-.563689E-14
  in kB       6.14874    -0.14911    -0.87886    -0.14085    -1.08446    -0.19535
  largest force 3.7 meV/Å
point 16
DAV:  14    -0.603855739228E+03   -0.87020E-08   -0.12478E-07  1608   0.528E-03
   1 F= -.60385574E+03 E0= -.60385574E+03  d E =-.100161E-13
  in kB       6.15257    -0.14483    -0.87742    -0.14215    -1.08386    -0.19595
  largest force 4.5 meV/Å
```

The last point's cell, positions and forces are:

```
  volume of cell :      785.76
      direct lattice vectors                 reciprocal lattice vectors
     4.928826000  0.001783800  0.002369000     0.202878576  0.009974979  0.012244228
    -0.404470400  8.225380900  0.000847400    -0.000049539  0.121571293  0.011528024
    -1.079280200 -1.838196300 19.380462300    -0.000024797 -0.000006535  0.051596356

 POSITION                                       TOTAL-FORCE (eV/Angst)
 -----------------------------------------------------------------------------------
     -0.93424      5.32446     11.66093        -0.000106     -0.000759     -0.000298
      1.94452      1.71560      8.62333         0.001043     -0.000001      0.001033
      0.83440      7.42233      8.22169        -0.000052     -0.000089      0.000561
      1.89729      1.36594     12.24662        -0.000149     -0.000414     -0.000312
      0.22897      0.60234     10.24863        -0.001403     -0.000040      0.000983
      3.30067      5.78344      9.17880        -0.000057      0.000602     -0.000506
     -0.51787      1.06903      7.76809         0.000154     -0.000305      0.000918
      1.53810      4.65440     10.76940        -0.001006     -0.000399     -0.001153
      2.60695     -1.05145     11.14503        -0.000646      0.000403     -0.000889
      1.67198      5.19709      7.14468        -0.000766     -0.000300      0.001289
      4.14644      5.94509      6.72010         0.000548      0.000002      0.001015
     -0.46836      0.42611     12.75738        -0.000273      0.001297     -0.001252
     -0.16692      2.83306     11.58283        -0.001279     -0.001125     -0.004150
      3.62567      3.56626      7.81250         0.000615      0.001469      0.002638
      2.59633      1.82605      6.05875        -0.000649      0.000208      0.000487
      0.90352      4.57023     13.33676        -0.000670      0.000072     -0.001897
      2.35854     -0.96153     14.02882        -0.000691      0.000923     -0.001041
      1.14988      7.32867      5.57147         0.000937     -0.000675      0.001725
      4.68064      2.30991      2.10950        -0.002222     -0.000504     -0.000463
      1.26328      4.97346     18.46249         0.001012     -0.002889      0.000843
      0.64911      2.29431     17.84455        -0.001908     -0.000929      0.000258
      1.88985      6.26321      2.60892        -0.000195     -0.000506      0.000511
      0.31069      5.46826      0.57576         0.000379     -0.000862      0.001895
      3.11680      0.88252     18.73433        -0.000816      0.000561      0.000336
      3.61642      4.22489     17.29196         0.001643      0.002299     -0.000481
      2.22350      1.37835      0.79648         0.000020      0.000627     -0.000976
      2.68725      4.10683      1.45424         0.001591      0.001403      0.000885
      1.45261      0.12511     16.74145         0.000622      0.000066     -0.000929
     -0.99408      0.84575     16.29325         0.000437     -0.001699     -0.000683
      4.35079      5.50495      3.01401         0.000584     -0.001107      0.000578
     -0.09850      7.79543      1.74135         0.002904     -0.000411     -0.000017
      3.36243     -1.47201     17.53100        -0.001624      0.000452      0.001609
      1.68895      5.05801     15.83542        -0.000368      0.000032      0.000284
      1.72887      1.28991      3.64707         0.000392     -0.000068     -0.000968
      2.45264      4.10145      4.14632         0.000681     -0.002127     -0.001154
      0.91741      2.26967     15.16942        -0.000309      0.000810      0.001136
      0.73501      6.51446      6.86642        -0.000619      0.001378      0.000563
      0.34793      4.34446     11.83117         0.000450     -0.000339      0.000732
      3.13404      2.04815      7.57099         0.000001      0.000273     -0.000449
      0.36974      1.31650     11.69024        -0.000392      0.000499      0.000467
      3.18348      5.11222      7.71773         0.000587     -0.000478     -0.000564
      0.73034      0.64231      8.72014        -0.000261      0.000426     -0.001429
      2.75412      5.73067     10.68875        -0.000296     -0.000281      0.000891
      0.51157      1.44020     16.45432         0.000589      0.000646     -0.000441
      2.83693      4.93936      2.86223         0.000319      0.000019      0.000273
      2.36363      5.26643     17.29328        -0.000286      0.000347     -0.000176
      0.39434      6.27295      1.97983         0.000275     -0.000276     -0.000009
      2.95981      0.07906     17.33164         0.000398      0.000455      0.000464
      2.80017     -0.11245     12.61878         0.001818     -0.001808     -0.002671
      1.03761      1.11593      2.06030        -0.000218      0.003240     -0.001920
     -0.02610      3.78892     18.39874        -0.000781     -0.001071      0.000199
      3.43850      2.64105      0.91056         0.001627      0.001261      0.000135
      2.41337      3.44502     14.45043         0.000019      0.000987      0.001627
      1.02649      2.92780      4.98142        -0.002455     -0.000924      0.000352
      3.14627      0.08817      4.77235         0.000689      0.000308     -0.000796
      0.29052      6.25270     14.67012         0.000164     -0.000679      0.000939
 -----------------------------------------------------------------------------------
    total drift:                               -0.016706      0.023239     -0.003514
```

Strain 2 is ε₂ = 1%.

```
point 1
DAV:  13    -0.603799541179E+03   -0.11058E-05   -0.12883E-06  2368   0.169E-02
   1 F= -.60379954E+03 E0= -.60379954E+03  d E =-.870632E-23
  in kB     -12.16653   -32.18284    -9.21869     1.85449    -1.59562     0.80625
  largest force 360.7 meV/Å
point 2
DAV:  13    -0.603855878444E+03   -0.95492E-06   -0.65422E-06  2656   0.355E-02
   1 F= -.60385588E+03 E0= -.60385588E+03  d E =-.701312E-16
  in kB      -4.07507    -6.81822    -3.74342     0.13001     0.55761     0.55367
  largest force 73.4 meV/Å
point 3
DAV:  12    -0.603858248659E+03   -0.43201E-06   -0.18672E-06  2248   0.183E-02
   1 F= -.60385825E+03 E0= -.60385825E+03  d E =-.342281E-13
  in kB      -3.34919    -5.69371    -2.90754    -0.13946     0.63738     0.44920
  largest force 56.7 meV/Å
point 4
DAV:  11    -0.603859773600E+03   -0.76910E-06   -0.12608E-05  3096   0.253E-02
   1 F= -.60385977E+03 E0= -.60385977E+03  d E =-.284774E-12
  in kB      -3.53976    -7.69522    -2.47696     0.07677     0.43744     0.48739
  largest force 23.0 meV/Å
point 5
DAV:  14    -0.603859834418E+03   -0.67746E-07   -0.71001E-07  1968   0.136E-02
   1 F= -.60385983E+03 E0= -.60385983E+03  d E =-.281349E-12
  in kB      -4.04211    -8.63447    -3.08706     0.17198     0.38312     0.50491
  largest force 14.8 meV/Å
point 6
DAV:  14    -0.603859951317E+03    0.22766E-07   -0.15193E-06  1896   0.232E-02
   1 F= -.60385995E+03 E0= -.60385995E+03  d E =-.267460E-12
  in kB      -4.24397    -8.58691    -3.41956     0.08634     0.40249     0.52243
  largest force 14.3 meV/Å
point 7
DAV:  14    -0.603816874194E+03   -0.39487E-07   -0.90961E-07  2112   0.160E-02
   1 F= -.60381687E+03 E0= -.60381687E+03  d E =-.205165E-11
  in kB      -6.94748   -11.38073    -8.11190    -0.55669     0.30054     0.91703
  largest force 152.6 meV/Å
point 8
DAV:  21    -0.603859187024E+03    0.22077E-05   -0.42537E-06  2408   0.256E-02
   1 F= -.60385919E+03 E0= -.60385919E+03  d E =-.696022E-18
  in kB      -3.57110    -7.69029    -2.66418     0.08854     0.45304     0.61979
  largest force 26.9 meV/Å
point 9
DAV:  14    -0.603859993615E+03    0.80225E-07   -0.12759E-06  2032   0.240E-02
   1 F= -.60385999E+03 E0= -.60385999E+03  d E =-.272272E-12
  in kB      -3.91129    -8.14938    -3.12801     0.05175     0.39497     0.54877
  largest force 11.4 meV/Å
point 10
DAV:  14    -0.603860044738E+03   -0.10349E-06   -0.72098E-07  1824   0.106E-02
   1 F= -.60386004E+03 E0= -.60386004E+03  d E =-.357288E-28
  in kB      -3.73559    -7.93516    -3.01022    -0.01500     0.36745     0.53966
  largest force 9.7 meV/Å
point 11
DAV:  14    -0.603860173781E+03   -0.10543E-07   -0.71785E-07  1800   0.118E-02
   1 F= -.60386017E+03 E0= -.60386017E+03  d E =-.524222E-24
  in kB      -4.09190    -8.17612    -3.27227     0.14299     0.44481     0.50462
  largest force 5.6 meV/Å
point 12
DAV:  14    -0.603859443481E+03   -0.70577E-09   -0.10150E-06  1992   0.176E-02
   1 F= -.60385944E+03 E0= -.60385944E+03  d E =-.146178E-22
  in kB      -4.61426    -8.41064    -3.60356     0.47125     0.61467     0.41659
  largest force 20.8 meV/Å
point 13
DAV:  14    -0.603860146649E+03    0.47876E-08   -0.77379E-07  1920   0.139E-02
   1 F= -.60386015E+03 E0= -.60386015E+03  d E =-.145744E-22
  in kB      -4.15227    -8.15584    -3.22535     0.24709     0.49148     0.46696
  largest force 9.4 meV/Å
point 14
DAV:  17    -0.603860155162E+03    0.88090E-07   -0.31000E-06  2256   0.280E-02
   1 F= -.60386016E+03 E0= -.60386016E+03  d E =-.104362E-23
  in kB      -4.08904    -8.17156    -3.28933     0.13512     0.45728     0.50807
  largest force 7.5 meV/Å
point 15
DAV:  14    -0.603860098177E+03   -0.83397E-07   -0.11070E-06  1992   0.138E-02
   1 F= -.60386010E+03 E0= -.60386010E+03  d E =-.293561E-14
  in kB      -3.84754    -8.18859    -3.18211     0.13564     0.35531     0.39784
  largest force 21.4 meV/Å
point 16
DAV:  14    -0.603860216746E+03   -0.84743E-07   -0.78909E-07  1848   0.855E-03
   1 F= -.60386022E+03 E0= -.60386022E+03  d E =-.681613E-13
  in kB      -3.96682    -8.07479    -3.15054     0.14205     0.43679     0.45189
  largest force 6.5 meV/Å
point 17
DAV:  14    -0.603860221132E+03   -0.28544E-07   -0.70139E-07  1752   0.128E-02
   1 F= -.60386022E+03 E0= -.60386022E+03  d E =-.249818E-12
  in kB      -4.00418    -8.04910    -3.11604     0.13976     0.45152     0.47973
  largest force 7.7 meV/Å
point 18
DAV:  14    -0.603860211291E+03   -0.72228E-07   -0.94237E-07  1728   0.151E-02
   1 F= -.60386021E+03 E0= -.60386021E+03  d E =-.131721E-11
  in kB      -3.95548    -8.03581    -3.11714     0.13287     0.45719     0.47543
  largest force 6.8 meV/Å
point 19
DAV:  14    -0.603860169207E+03   -0.13622E-06   -0.14069E-06  1728   0.205E-02
   1 F= -.60386017E+03 E0= -.60386017E+03  d E =-.246514E-31
  in kB      -3.96612    -8.07573    -3.12435     0.17099     0.43325     0.43622
  largest force 14.0 meV/Å
point 20
DAV:  14    -0.603860216688E+03   -0.77576E-07   -0.92366E-07  1608   0.169E-02
   1 F= -.60386022E+03 E0= -.60386022E+03  d E =-.218244E-30
  in kB      -3.96329    -8.07232    -3.14980     0.14072     0.43667     0.45186
  largest force 8.9 meV/Å
point 21
DAV:  14    -0.603860217103E+03   -0.86293E-08   -0.87836E-08  1584   0.441E-03
   1 F= -.60386022E+03 E0= -.60386022E+03  d E =-.256019E-28
  in kB      -3.96246    -8.07238    -3.14847     0.13949     0.43658     0.45171
  largest force 5.1 meV/Å
```

The last point's cell, positions and forces are:

```
  volume of cell :      801.63
      direct lattice vectors                 reciprocal lattice vectors
     4.978612100  0.001801600  0.002369000     0.200849791  0.009876218  0.012244228
    -0.408556000  8.307634700  0.000847400    -0.000049043  0.120367617  0.011528024
    -1.090182000 -1.856578300 19.380462300    -0.000024549 -0.000006470  0.051596356

 POSITION                                       TOTAL-FORCE (eV/Angst)
 -----------------------------------------------------------------------------------
     -0.95631      5.32874     11.65641        -0.000772      0.000136     -0.001006
      1.99282      1.70890      8.60582        -0.000029     -0.000962      0.000377
      0.80808      7.51317      8.21849        -0.000515      0.000821     -0.001137
      1.91544      1.34030     12.25539        -0.001268     -0.000153     -0.000467
      0.25700      0.63147     10.24176         0.000842      0.000531     -0.000968
      3.32081      5.80909      9.18252        -0.001046      0.000454     -0.000982
     -0.49368      1.13692      7.77053         0.001166      0.000118      0.000083
      1.54139      4.72025     10.78810        -0.000473      0.000675     -0.000725
      2.26863      7.23043     11.14024         0.000009     -0.000101     -0.000574
      1.69475      5.29719      7.13564         0.000423      0.001605      0.000035
      4.19607      5.99574      6.73282        -0.000619      0.000235      0.000714
     -0.47859      0.43895     12.74260         0.000712      0.000331     -0.000850
     -0.12047      2.85261     11.59838         0.000795     -0.000661      0.000310
      3.61228      3.61173      7.77803        -0.000735      0.000980     -0.001050
      2.64753      1.82732      6.04456        -0.000244      0.000031      0.000255
      0.89305      4.61914     13.34868        -0.000804     -0.000004     -0.000295
      2.41271     -0.99171     14.01179         0.000540     -0.000810     -0.001018
      1.12420      7.41943      5.57411        -0.000937      0.000135      0.000816
      4.68994      2.27655      2.11483         0.000739      0.000377      0.000191
      1.29542      5.00593     18.45908         0.000739      0.000696     -0.000101
      0.61977      2.33258     17.84844         0.000519     -0.000130     -0.000490
      1.90491      6.28324      2.62784         0.000111     -0.001825     -0.000857
      0.33966      5.53293      0.57643        -0.000424      0.000705      0.001258
      3.12130      0.87890     18.74529         0.000145     -0.000523     -0.000702
      3.67555      4.32650     17.30230        -0.000267      0.000207     -0.000550
      2.20866      1.41684      0.79730         0.000760     -0.001143     -0.000341
      2.73995      4.14067      1.45316        -0.000497     -0.000766      0.001411
      1.47148      0.17419     16.73048         0.000540      0.001178      0.001664
     -0.99926      0.84620     16.31304        -0.000377      0.000336      0.001372
      4.38932      5.56392      3.00203         0.000341     -0.000809     -0.001031
     -0.05734      7.85422      1.75521         0.000382     -0.000535      0.001450
      3.34521     -1.46797     17.52329        -0.000916      0.000405     -0.000248
      1.72120      5.10847     15.83532         0.000560     -0.000338     -0.000052
      1.73343      1.30376      3.64367         0.001086      0.001199      0.000314
      2.51625      4.11954      4.13936        -0.000054      0.001024     -0.000182
      0.88271      2.31434     15.17921         0.000008     -0.000418      0.001514
      0.72619      6.59349      6.87011         0.000200      0.000149      0.000215
      0.34856      4.38045     11.83902         0.000031     -0.000145      0.000377
      3.17832      2.07300      7.55770        -0.000130      0.000120     -0.000581
      0.38850      1.32440     11.69435        -0.000157      0.000249      0.000275
      3.20373      5.16919      7.70776        -0.000310      0.000177     -0.000314
      0.75007      0.66803      8.71008        -0.000566      0.000006      0.000388
      2.78248      5.76816     10.69590         0.000131     -0.000362      0.000490
      0.49742      1.46899     16.46304         0.000165     -0.000105     -0.000635
      2.88146      4.97651      2.85956         0.000058      0.000352     -0.000353
      2.39321      5.33220     17.29459        -0.000262      0.000103      0.000123
      0.41300      6.32305      1.98884         0.000008     -0.000201      0.000407
      2.97324      0.09278     17.33189        -0.000174      0.000047     -0.000656
      2.84638     -0.12464     12.60708        -0.000165     -0.000437     -0.000524
      1.02994      1.11859      2.06129         0.002235     -0.000026      0.000408
     -0.01876      3.84710     18.39559         0.000322     -0.000895      0.000126
      3.45293      2.65109      0.92147        -0.000222     -0.000874      0.000585
      2.39336      3.47249     14.45748         0.002856     -0.001173     -0.002022
      1.08319      2.95539      4.98071        -0.003550      0.001286      0.002240
      3.13755      0.07178      4.76436         0.003845     -0.002683      0.000310
      0.33342      6.32511     14.67064        -0.004754      0.001411      0.001004
 -----------------------------------------------------------------------------------
    total drift:                               -0.035906      0.042730      0.038392
```

Strain 2 reversed is ε₂ = −1%.

```
point 1
DAV:  33    -0.603796802423E+03   -0.11860E-05   -0.16163E-06  1968   0.193E-02
   1 F= -.60379680E+03 E0= -.60379680E+03  d E =-.136977E-20
  in kB       8.89120    29.98941     5.73528    -2.09641     1.75064    -0.85731
  largest force 405.1 meV/Å
point 2
DAV:  16    -0.603851888523E+03    0.59466E-06   -0.10051E-05  2688   0.240E-02
   1 F= -.60385189E+03 E0= -.60385189E+03  d E =-.392914E-15
  in kB      -2.82864     0.97295    -1.55208    -0.21283    -0.45807    -0.75356
  largest force 109.0 meV/Å
point 3
DAV:  12    -0.603836724713E+03    0.52349E-06   -0.11421E-05  3032   0.336E-02
   1 F= -.60383672E+03 E0= -.60383672E+03  d E =-.162605E-11
  in kB      -2.10899     2.01145    -3.93355    -0.46666     0.68945    -1.03451
  largest force 193.1 meV/Å
point 4
DAV:  12    -0.603858587457E+03   -0.60834E-06   -0.72352E-06  2696   0.260E-02
   1 F= -.60385859E+03 E0= -.60385859E+03  d E =-.419831E-12
  in kB       0.44839     4.44176    -0.16155     0.12764    -0.32653    -0.35517
  largest force 48.6 meV/Å
point 5
DAV:  14    -0.603858770135E+03   -0.49367E-07   -0.11263E-06  2160   0.141E-02
   1 F= -.60385877E+03 E0= -.60385877E+03  d E =-.191749E-17
  in kB       0.02840     5.04153    -1.74126    -0.23581     0.26205    -0.87583
  largest force 40.5 meV/Å
point 6
DAV:  14    -0.603860005357E+03   -0.30130E-06   -0.24563E-06  2064   0.236E-02
   1 F= -.60386001E+03 E0= -.60386001E+03  d E =-.130439E-14
  in kB      -0.19604     4.00061    -1.53376     0.18798    -0.10927    -0.85370
  largest force 18.5 meV/Å
point 7
DAV:  14    -0.603848422000E+03   -0.15500E-05   -0.14852E-05  3408   0.409E-02
   1 F= -.60384842E+03 E0= -.60384842E+03  d E =-.793833E-30
  in kB      -1.71345     1.68360    -1.16976     0.48319    -0.53525    -0.27938
  largest force 98.4 meV/Å
point 8
DAV:  14    -0.603859841667E+03   -0.40107E-06   -0.35966E-06  2272   0.253E-02
   1 F= -.60385984E+03 E0= -.60385984E+03  d E =-.120092E-12
  in kB      -0.25750     3.78983    -1.23921     0.15478    -0.21691    -0.66617
  largest force 28.9 meV/Å
point 9
DAV:  14    -0.603860323424E+03   -0.10704E-06   -0.10581E-06  1944   0.145E-02
   1 F= -.60386032E+03 E0= -.60386032E+03  d E =-.148579E-13
  in kB      -0.56104     3.92600    -1.37136     0.00602    -0.10385    -0.59370
  largest force 15.0 meV/Å
point 10
DAV:  14    -0.603860229379E+03    0.23823E-06   -0.29241E-06  1944   0.438E-02
   1 F= -.60386023E+03 E0= -.60386023E+03  d E =-.673729E-14
  in kB      -0.14101     4.17671    -1.32179     0.09214    -0.11421    -0.60754
  largest force 11.8 meV/Å
point 11
DAV:  15    -0.603847545952E+03    0.13455E-05   -0.89809E-06  2624   0.336E-02
   1 F= -.60384755E+03 E0= -.60384755E+03  d E =-.856160E-12
  in kB       1.24305     4.65851    -1.75569     0.38998    -0.05420    -0.78296
  largest force 95.1 meV/Å
point 12
DAV:  16    -0.603859627118E+03    0.95985E-06   -0.32615E-06  2184   0.187E-02
   1 F= -.60385963E+03 E0= -.60385963E+03  d E =-.170990E-13
  in kB      -0.24711     4.16972    -1.52498     0.11478    -0.04582    -0.65726
  largest force 25.8 meV/Å
point 13
DAV:  14    -0.603860151059E+03   -0.66895E-07   -0.91352E-07  1896   0.151E-02
   1 F= -.60386015E+03 E0= -.60386015E+03  d E =-.152720E-13
  in kB      -0.12181     4.17907    -1.34211     0.09235    -0.08406    -0.64648
  largest force 8.3 meV/Å
point 14
DAV:  14    -0.603860264267E+03   -0.78900E-07   -0.75788E-07  1704   0.132E-02
   1 F= -.60386026E+03 E0= -.60386026E+03  d E =-.203729E-13
  in kB      -0.19425     4.10849    -1.38488     0.09132    -0.07343    -0.67085
  largest force 6.9 meV/Å
point 15
DAV:  14    -0.603860206102E+03   -0.56556E-07   -0.65167E-07  1680   0.120E-02
   1 F= -.60386021E+03 E0= -.60386021E+03  d E =-.182405E-13
  in kB      -0.25693     4.14935    -1.35215     0.05709    -0.06466    -0.63837
  largest force 10.4 meV/Å
point 16
DAV:  14    -0.603860255537E+03   -0.96850E-07   -0.88402E-07  1680   0.135E-02
   1 F= -.60386026E+03 E0= -.60386026E+03  d E =-.228420E-13
  in kB      -0.12310     4.15163    -1.37843     0.09448    -0.10066    -0.65775
  largest force 8.9 meV/Å
point 17
DAV:  14    -0.603860266988E+03   -0.15420E-06   -0.13808E-06  1752   0.154E-02
   1 F= -.60386027E+03 E0= -.60386027E+03  d E =-.378312E-13
  in kB      -0.45497     4.15963    -1.35211     0.08244    -0.00228    -0.65673
  largest force 19.2 meV/Å
point 18
DAV:  14    -0.603860255349E+03   -0.17683E-06   -0.20192E-06  1824   0.165E-02
   1 F= -.60386026E+03 E0= -.60386026E+03  d E =-.472884E-13
  in kB      -0.31215     4.11038    -1.53969    -0.00276    -0.05153    -0.71766
  largest force 13.7 meV/Å
point 19
DAV:  14    -0.603860264022E+03   -0.10707E-06   -0.95815E-07  1728   0.130E-02
   1 F= -.60386026E+03 E0= -.60386026E+03  d E =-.304234E-13
  in kB      -0.17952     4.11650    -1.37213     0.09592    -0.07349    -0.67338
  largest force 11.1 meV/Å
point 20
DAV:  14    -0.603860264421E+03   -0.11729E-07   -0.11663E-07  1584   0.546E-03
   1 F= -.60386026E+03 E0= -.60386026E+03  d E =-.316022E-13
  in kB      -0.18543     4.11396    -1.37747     0.09282    -0.07403    -0.67181
  largest force 7.2 meV/Å
```

The last point's cell, positions and forces are:

```
  volume of cell :      785.76
      direct lattice vectors                 reciprocal lattice vectors
     4.978612100  0.001766000  0.002369000     0.200849791  0.010075738  0.012244228
    -0.408556000  8.143127100  0.000847400    -0.000049044  0.122799286  0.011528024
    -1.090182000 -1.819814300 19.380462300    -0.000024549 -0.000006601  0.051596356

 POSITION                                       TOTAL-FORCE (eV/Angst)
 -----------------------------------------------------------------------------------
     -0.91006      5.32007     11.62803         0.000377      0.000023     -0.003746
      1.89772      1.69394      8.60157         0.000978     -0.001478      0.001159
      0.81610      7.31386      8.23144        -0.000156     -0.003557     -0.001385
      1.88339      1.37949     12.27457         0.001573     -0.001378     -0.004829
      0.24186      0.55840     10.27826        -0.001603      0.001360     -0.001429
      3.31853      5.76215      9.15823         0.000322     -0.000796     -0.002778
      4.38989      1.00485      7.82397         0.000705     -0.001364     -0.004784
      1.58724      4.63315     10.78758         0.001818     -0.002680     -0.003246
      2.65895     -0.99194     11.13105        -0.002551     -0.001530      0.001013
      1.70939      5.12679      7.12508         0.001715     -0.002764     -0.002375
      4.20752      5.83841      6.70882         0.002066     -0.004043     -0.003697
     -0.50362      0.47270     12.78123         0.002258     -0.002662     -0.004138
     -0.16465      2.83049     11.53198         0.001804     -0.002571      0.005293
      3.64609      3.50613      7.86325         0.000030      0.002633     -0.004441
      2.63302      1.80645      6.06235        -0.001810      0.000290     -0.000781
      0.89207      4.52515     13.33528         0.002174      0.001340     -0.001991
      2.37879     -0.95917     14.01689         0.003635      0.001294      0.000065
      1.14739      7.25999      5.58006         0.003213     -0.001682     -0.001386
     -0.18822      2.33258      2.06936         0.001698     -0.000983      0.003876
      1.24715      4.90810     18.45671        -0.002024      0.001953      0.000783
      0.64333      2.23909     17.84924        -0.001598      0.002627     -0.001186
      1.88846      6.21152      2.62109         0.001334      0.001772      0.004614
      0.32429      5.38024      0.59404         0.000160     -0.000245      0.003189
      3.14426      0.90886     18.70628        -0.000034     -0.000024      0.000740
      3.62208      4.14162     17.31879        -0.001549      0.000251      0.002279
      2.31067      1.35898      0.80683         0.000858      0.003947     -0.003228
      2.73586      4.08130      1.45192         0.000794      0.003008      0.001982
      1.49656      0.10709     16.71759        -0.003772      0.001938      0.005782
     -0.97584      0.79408     16.28030        -0.004229      0.003345      0.003928
      4.37428      5.49172      3.01748         0.000840      0.002351      0.006312
     -0.07395      7.73940      1.69814         0.000198     -0.001148      0.003131
      3.38969     -1.47671     17.56669        -0.004441      0.002660     -0.000846
      1.71289      5.00483     15.83883         0.000152      0.000174      0.000173
      1.74783      1.27584      3.64342         0.003343      0.000009     -0.000556
      2.49026      4.06217      4.14485        -0.002522     -0.000020      0.000697
      0.92229      2.24867     15.17188        -0.005231     -0.003110     -0.000252
      0.73940      6.42500      6.86386        -0.000211      0.001165      0.000163
      0.36436      4.33152     11.81470        -0.002270      0.000221     -0.000307
      3.13189      2.00037      7.59260        -0.002112      0.001198      0.002520
      0.36214      1.31598     11.69856        -0.000699      0.001919     -0.000079
      3.21639      5.05101      7.71571         0.000371      0.000460      0.004039
      0.69858      0.60730      8.73555        -0.001029      0.000008      0.003050
      2.80287      5.70760     10.67894        -0.000769      0.002767      0.000457
      0.52379      1.40395     16.44804         0.000123     -0.001194     -0.000215
      2.86667      4.90787      2.86356         0.000006     -0.001720     -0.001854
      2.37247      5.18840     17.30770         0.001822     -0.001398     -0.000185
      0.39657      6.21723      1.97974        -0.000524     -0.000364     -0.001534
      2.99973      0.07059     17.32316         0.001984     -0.001231     -0.000168
      2.82219     -0.08360     12.62469        -0.003306      0.003237      0.002551
      1.08736      1.12802      2.03979         0.002105     -0.002430     -0.000784
     -0.04505      3.72569     18.40628         0.002910     -0.004600      0.000684
      3.51546      2.63342      0.90029        -0.001793      0.001392     -0.003652
      2.42017      3.40708     14.43195        -0.000438      0.002105     -0.002294
      1.05691      2.90413      4.99133         0.000149     -0.000272     -0.002857
      3.16180      0.07183      4.76779         0.001552      0.000670      0.002341
      0.30145      6.19845     14.68543         0.001602     -0.000873      0.000183
 -----------------------------------------------------------------------------------
    total drift:                                0.028567     -0.018613     -0.020665
```

Strain 3 is ε₃ = 1%.

```
point 1
DAV:  12    -0.603795299092E+03   -0.11597E-05   -0.23969E-06  2352   0.218E-02
   1 F= -.60379530E+03 E0= -.60379530E+03  d E =-.480285E-28
  in kB      -9.99185    -9.20664   -34.02116    -1.29540    -1.26720     1.94244
  largest force 385.2 meV/Å
point 2
DAV:  12    -0.603846024291E+03   -0.23719E-05   -0.67264E-06  2608   0.348E-02
   1 F= -.60384602E+03 E0= -.60384602E+03  d E =-.419283E-23
  in kB      -0.87617    -3.46701    -3.25434     2.99142    -1.21177     0.09456
  largest force 223.1 meV/Å
point 3
DAV:  18    -0.603833543305E+03    0.10542E-05   -0.21130E-06  2280   0.295E-02
   1 F= -.60383354E+03 E0= -.60383354E+03  d E =-.286292E-19
  in kB      -3.30311    -0.95895     2.48369     0.08456     2.14566    -0.50341
  largest force 308.8 meV/Å
point 4
DAV:  13    -0.603860884186E+03    0.23515E-06   -0.42048E-06  2488   0.242E-02
   1 F= -.60386088E+03 E0= -.60386088E+03  d E =-.359383E-29
  in kB      -2.51937    -3.04634    -5.58311     1.51417    -0.11532     0.25189
  largest force 43.9 meV/Å
point 5
DAV:  14    -0.603863188883E+03    0.32720E-07   -0.24771E-06  2112   0.186E-02
   1 F= -.60386319E+03 E0= -.60386319E+03  d E =-.183748E-13
  in kB      -3.03809    -2.42362    -6.11420     1.07842     0.11573     0.20849
  largest force 21.4 meV/Å
point 6
DAV:  16    -0.603848612221E+03    0.19972E-05   -0.24653E-06  2176   0.165E-02
   1 F= -.60384861E+03 E0= -.60384861E+03  d E =-.419703E-19
  in kB      -5.69150    -1.80343    -8.45863     0.12082     0.75166     0.04397
  largest force 63.2 meV/Å
point 7
DAV:  14    -0.603862941703E+03   -0.26667E-06   -0.34995E-06  2200   0.255E-02
   1 F= -.60386294E+03 E0= -.60386294E+03  d E =-.369503E-14
  in kB      -3.65509    -2.39007    -6.67874     0.83771     0.32335     0.09253
  largest force 22.1 meV/Å
point 8
DAV:  14    -0.603863364983E+03   -0.86104E-07   -0.99422E-07  1968   0.160E-02
   1 F= -.60386336E+03 E0= -.60386336E+03  d E =-.155265E-12
  in kB      -3.36341    -2.53416    -6.44661     0.97587     0.21641     0.14912
  largest force 10.6 meV/Å
point 9
DAV:  14    -0.603863432416E+03   -0.60332E-07   -0.55634E-07  1776   0.132E-02
   1 F= -.60386343E+03 E0= -.60386343E+03  d E =-.311382E-12
  in kB      -3.65396    -2.71669    -6.69792     0.89444     0.29766     0.09727
  largest force 15.5 meV/Å
point 10
DAV:  14    -0.603863567311E+03   -0.83252E-07   -0.95882E-07  1752   0.147E-02
   1 F= -.60386357E+03 E0= -.60386357E+03  d E =-.117668E-11
  in kB      -3.45758    -2.73142    -6.52552     0.97752     0.21116     0.11799
  largest force 4.5 meV/Å
point 11
DAV:  14    -0.603863567857E+03   -0.12413E-07   -0.95524E-08  1584   0.460E-03
   1 F= -.60386357E+03 E0= -.60386357E+03  d E =-.603991E-11
  in kB      -3.46276    -2.73522    -6.52966     0.97632     0.21126     0.11799
  largest force 4.5 meV/Å
```

The last point's cell, positions and forces are:

```
  volume of cell :      801.63
      direct lattice vectors                 reciprocal lattice vectors
     4.978612100  0.001783800  0.002392700     0.200849791  0.009974980  0.012122998
    -0.408556000  8.225380900  0.000855900    -0.000049044  0.121571293  0.011413885
    -1.090182000 -1.838196300 19.574266900    -0.000024549 -0.000006535  0.051085501

 POSITION                                       TOTAL-FORCE (eV/Angst)
 -----------------------------------------------------------------------------------
     -0.92530      5.32715     11.75868         0.001179     -0.000627      0.000148
      1.91663      1.72649      8.65535        -0.000703      0.000460      0.000679
      0.80665      7.42748      8.32124        -0.000229      0.000404     -0.000220
      1.90105      1.35077     12.36944        -0.000124     -0.000461      0.000678
      0.24948      0.62422     10.34813        -0.001202      0.000004      0.000853
      3.30849      5.75720      9.28385        -0.000843      0.001201     -0.000327
      4.40913      1.06289      7.88509        -0.000500     -0.000085      0.000193
      1.57216      4.65550     10.92866         0.000647      0.000298      0.001096
      2.66079     -1.04944     11.24638        -0.000634     -0.000169     -0.000514
      1.69227      5.22276      7.22841         0.000410      0.000597      0.000914
      4.18830      5.93539      6.82896         0.000267      0.000771     -0.000162
     -0.48463      0.43259     12.85457        -0.002017      0.000497      0.000845
     -0.14945      2.83869     11.70747        -0.001362      0.000321      0.001101
      3.62574      3.56058      7.88144        -0.000253      0.000205      0.001187
      2.64599      1.81931      6.10736        -0.000779      0.000419      0.000671
      0.88198      4.57351     13.48330        -0.000086      0.000220      0.000447
      2.40058     -0.97069     14.13290        -0.000145     -0.001692      0.001881
      1.12268      7.34397      5.66940         0.000203     -0.000075      0.000427
     -0.18951      2.31814      2.09364         0.003579     -0.000403     -0.001806
      1.24684      4.98579     18.60182        -0.000167     -0.000730     -0.000314
      0.63068      2.30391     18.02311        -0.000287      0.000542      0.000642
      1.90642      6.22998      2.62869        -0.001281     -0.000201     -0.000860
      0.34109      5.47676      0.57169        -0.000940     -0.001122      0.000359
      3.13229      0.87978     18.91909         0.001482      0.000845     -0.001378
      3.62464      4.22662     17.48494        -0.000259      0.000290      0.000775
      2.30817      1.35142      0.85287         0.003547      0.000222      0.000858
      2.74748      4.08780      1.46155         0.002203     -0.000742     -0.001309
      1.48154      0.15440     16.90376        -0.000083      0.000311     -0.000732
     -0.99351      0.83660     16.48262         0.001087     -0.001556      0.000212
      4.39436      5.51032      3.00424        -0.000928      0.000267     -0.000323
     -0.05410      7.79740      1.76179         0.000157      0.001353     -0.001540
      3.36790     -1.46882     17.69988         0.000866     -0.000566     -0.000184
      1.72086      5.06860     15.98047        -0.000507      0.000228      0.000442
      1.74143      1.27488      3.69696         0.000521     -0.000416      0.000566
      2.51903      4.08124      4.15359         0.000783     -0.000934     -0.000947
      0.89266      2.28738     15.34603        -0.000142      0.001264      0.000489
      0.72309      6.51960      6.96564        -0.001021      0.000212      0.000600
      0.35619      4.35193     11.96383         0.001713      0.001284     -0.000239
      3.14088      2.04111      7.63691        -0.000142     -0.000846     -0.001626
      0.37650      1.31714     11.80081         0.000910     -0.000024     -0.000401
      3.19976      5.11245      7.81049        -0.000125     -0.001483     -0.001538
      0.70775      0.65353      8.80550        -0.000637     -0.000163     -0.001668
      2.79295      5.72250     10.80580         0.000938     -0.001115      0.000283
      0.50681      1.44889     16.63341        -0.001036      0.000037     -0.000089
      2.88516      4.92666      2.86608        -0.000191      0.001074      0.000631
      2.37183      5.26856     17.45308         0.000255     -0.000442     -0.000181
      0.41584      6.26486      1.98577         0.000787      0.001087      0.001000
      2.98343      0.08816     17.50903        -0.001256      0.000352      0.000391
      2.83425     -0.11271     12.72352         0.000765      0.003409      0.000806
      1.08853      1.11527      2.08968        -0.000599     -0.002179     -0.000392
     -0.04365      3.80192     18.57060        -0.000669     -0.002509     -0.002153
      3.51414      2.62617      0.92474        -0.004276      0.000096     -0.001239
      2.39308      3.43897     14.59692        -0.001460     -0.003382      0.000478
      1.08624      2.93539      5.01969         0.000324      0.000799      0.002227
      3.13931      0.05449      4.83865         0.000488     -0.000261     -0.002828
      0.32381      6.27553     14.81273         0.001774      0.003114      0.001090
 -----------------------------------------------------------------------------------
    total drift:                                0.040360      0.026435      0.033127
```

Strain 3 reversed is ε₃ = −1%.

```
point 1
DAV:  15    -0.603791152197E+03   -0.67313E-06   -0.66934E-06  2504   0.404E-02
   1 F= -.60379115E+03 E0= -.60379115E+03  d E =-.104396E-20
  in kB       6.25066     5.37452    31.83019     1.45692     1.40778    -2.09918
  largest force 410.4 meV/Å
point 2
DAV:  15    -0.603850987523E+03    0.19807E-05   -0.34467E-06  2336   0.222E-02
   1 F= -.60385099E+03 E0= -.60385099E+03  d E =-.106648E-10
  in kB      -4.45769    -4.62484    -4.50037    -1.36894     0.29969    -1.26555
  largest force 86.8 meV/Å
point 3
DAV:  22    -0.603853554737E+03   -0.15985E-06   -0.15560E-06  2136   0.198E-02
   1 F= -.60385355E+03 E0= -.60385355E+03  d E =-.459147E-15
  in kB      -1.79774    -2.56791    -0.36077    -0.33105     0.20321     0.45032
  largest force 147.6 meV/Å
point 4
DAV:  13    -0.603858828415E+03   -0.12009E-05   -0.63378E-06  2616   0.376E-02
   1 F= -.60385883E+03 E0= -.60385883E+03  d E =-.537074E-14
  in kB      -0.89209    -0.68423     3.63599    -0.85727     0.10968     0.22034
  largest force 73.8 meV/Å
point 5
DAV:  16    -0.603858356545E+03    0.27747E-06   -0.19610E-06  2208   0.188E-02
   1 F= -.60385836E+03 E0= -.60385836E+03  d E =-.501259E-17
  in kB      -0.44421    -0.54319     2.67636    -0.80485     0.52571    -1.52229
  largest force 85.0 meV/Å
point 6
DAV:  14    -0.603863502533E+03    0.13335E-05   -0.37107E-06  2328   0.493E-02
   1 F= -.60386350E+03 E0= -.60386350E+03  d E =-.276963E-11
  in kB      -1.27098    -0.95695     3.05956    -0.76949     0.16893    -0.10797
  largest force 39.7 meV/Å
point 7
DAV:  14    -0.603865089237E+03    0.79672E-07   -0.20995E-06  2224   0.179E-02
   1 F= -.60386509E+03 E0= -.60386509E+03  d E =-.407182E-12
  in kB      -0.96525    -1.23548     1.69248    -0.78150     0.22090    -0.55131
  largest force 33.6 meV/Å
point 8
DAV:  14    -0.603865143209E+03   -0.93685E-07   -0.18855E-06  2016   0.251E-02
   1 F= -.60386514E+03 E0= -.60386514E+03  d E =-.149009E-11
  in kB      -0.94991    -1.05319     1.86537    -0.88194     0.25992    -0.54896
  largest force 12.0 meV/Å
point 9
DAV:  19    -0.603842793500E+03    0.39713E-06   -0.10220E-05  2376   0.177E-02
   1 F= -.60384279E+03 E0= -.60384279E+03  d E =-.471260E-11
  in kB      -1.19491    -0.99364     2.57292    -1.35190     0.31176    -0.30047
  largest force 204.7 meV/Å
point 10
DAV:  17    -0.603864592855E+03    0.26981E-05   -0.14738E-06  2136   0.296E-02
   1 F= -.60386459E+03 E0= -.60386459E+03  d E =-.118078E-11
  in kB      -0.85431    -0.80120     2.39263    -0.87162     0.30800    -0.47798
  largest force 37.9 meV/Å
point 11
DAV:  14    -0.603865264797E+03   -0.14185E-06   -0.28459E-06  2016   0.273E-02
   1 F= -.60386526E+03 E0= -.60386526E+03  d E =-.279101E-11
  in kB      -0.92808    -1.01578     2.09764    -0.86672     0.23591    -0.50567
  largest force 13.6 meV/Å
point 12
DAV:  14    -0.603865389418E+03   -0.15469E-06   -0.14197E-06  1872   0.186E-02
   1 F= -.60386539E+03 E0= -.60386539E+03  d E =-.528165E-11
  in kB      -0.95505    -1.01266     2.37058    -0.84155     0.21656    -0.44846
  largest force 20.4 meV/Å
point 13
DAV:  14    -0.603865561464E+03   -0.57349E-07   -0.10038E-06  1872   0.156E-02
   1 F= -.60386556E+03 E0= -.60386556E+03  d E =-.125704E-10
  in kB      -0.95135    -1.04029     2.05117    -0.84641     0.25240    -0.46008
  largest force 18.9 meV/Å
point 14
DAV:  14    -0.603865592878E+03   -0.66211E-07   -0.81123E-07  1752   0.123E-02
   1 F= -.60386559E+03 E0= -.60386559E+03  d E =-.891013E-11
  in kB      -1.01359    -1.12648     2.12456    -0.85937     0.25359    -0.42345
  largest force 4.4 meV/Å
point 15
DAV:  14    -0.603865593186E+03   -0.14399E-07   -0.91470E-08  1584   0.516E-03
   1 F= -.60386559E+03 E0= -.60386559E+03  d E =-.921258E-11
  in kB      -1.00675    -1.11957     2.13174    -0.85901     0.25341    -0.42347
  largest force 4.4 meV/Å
```

The last point's cell, positions and forces are:

```
  volume of cell :      785.76
      direct lattice vectors                 reciprocal lattice vectors
     4.978612100  0.001783800  0.002345300     0.200849791  0.009974980  0.012367907
    -0.408556000  8.225380900  0.000838900    -0.000049044  0.121571293  0.011644469
    -1.090182000 -1.838196300 19.186657700    -0.000024549 -0.000006535  0.052117531

 POSITION                                       TOTAL-FORCE (eV/Angst)
 -----------------------------------------------------------------------------------
     -0.95013      5.32073     11.52362         0.001945      0.002135      0.000497
      1.98127      1.67698      8.55779        -0.001477      0.001311      0.000191
      0.81975      7.40179      8.12938        -0.000088      0.000164      0.002175
      1.89865      1.37454     12.15954        -0.000352      0.001497     -0.000703
      0.24956      0.56821     10.17110         0.000335      0.004120      0.000109
      3.32678      5.82303      9.05619        -0.001401      0.000439      0.002218
     -0.50580      1.08614      7.70760        -0.000808      0.000257     -0.001505
      1.54709      4.70438     10.63786         0.002275     -0.000079      0.002411
      2.66882     -1.01618     11.02910         0.001157      0.001792     -0.000853
      1.71018      5.20295      7.03200        -0.001269     -0.000282     -0.000601
      4.21409      5.90452      6.61272        -0.000734      0.001572     -0.001115
     -0.49565      0.47935     12.66786        -0.000606      0.000569     -0.000788
     -0.13780      2.84578     11.42325        -0.001561      0.001110     -0.001737
      3.63489      3.56404      7.76055         0.001557     -0.002389      0.000964
      2.63361      1.81635      6.00362         0.001687     -0.001359     -0.001767
      0.90410      4.57739     13.19416        -0.002684      0.000512      0.001252
      2.39036     -0.97226     13.90036         0.000350     -0.001491     -0.001166
      1.15119      7.33815      5.48575         0.000387      0.001388     -0.000387
      4.69916      2.28571      2.08961         0.000384     -0.000151      0.001904
      1.28597      4.92814     18.30611         0.000176      0.001798      0.000915
      0.63067      2.26239     17.67442         0.002461      0.000666     -0.001247
      1.89315      6.26031      2.61747        -0.000740     -0.000206     -0.001268
      0.32476      5.43239      0.59826         0.000794      0.000198     -0.002257
      3.13106      0.90450     18.53241         0.000635     -0.000588      0.001931
      3.66399      4.23297     17.13598        -0.000264     -0.000354      0.000950
      2.21759      1.41417      0.75610        -0.001161     -0.001609     -0.002308
      2.73237      4.12705      1.44625        -0.000663     -0.001357     -0.000898
      1.48448      0.12424     16.54320        -0.000203      0.000718      0.001718
     -0.98392      0.80135     16.11011         0.000847      0.001669      0.000918
      4.37540      5.53771      3.01720        -0.001364      0.000178     -0.002640
     -0.07580      7.78925      1.69737        -0.001143     -0.000509      0.000142
      3.36531     -1.47914     17.39023         0.000919     -0.000460     -0.002319
      1.71299      5.04637     15.68795        -0.002032     -0.001226      0.001406
      1.74573      1.30412      3.59339         0.003650      0.000578      0.001685
      2.48927      4.09926      4.13289         0.000118      0.000765      0.000111
      0.90897      2.27695     15.00561         0.000415     -0.001826      0.000699
      0.74241      6.50181      6.76861         0.001447     -0.000171     -0.001333
      0.35151      4.36403     11.68540        -0.000325     -0.001167      0.001273
      3.17323      2.03694      7.51568        -0.001357      0.000860     -0.001855
      0.37453      1.32591     11.59116        -0.000126     -0.000275      0.000925
      3.21899      5.11341      7.61330        -0.000434      0.000373     -0.000434
      0.74550      0.62515      8.64093         0.000853     -0.002378      0.002683
      2.78486      5.75856     10.56726        -0.000037     -0.000063      0.000252
      0.51241      1.42115     16.27608         0.001759     -0.000401     -0.002892
      2.86788      4.95308      2.85786         0.000829     -0.000203     -0.000718
      2.38950      5.24940     17.14624         0.000292      0.000633      0.000224
      0.39845      6.26883      1.98340         0.001250     -0.000138      0.000235
      2.98774      0.07204     17.14564         0.000057      0.001186      0.000018
      2.83391     -0.08956     12.51227         0.002402     -0.002675      0.001626
      1.03397      1.12313      2.01622        -0.002432     -0.000658      0.000847
     -0.02460      3.76490     18.22749         0.000395      0.004000      0.001087
      3.45775      2.65039      0.89940        -0.001719     -0.003036     -0.001972
      2.41741      3.44094     14.28874         0.000779     -0.001797      0.000364
      1.05362      2.92449      4.95133        -0.000345     -0.000772      0.001332
      3.16513      0.09138      4.70041        -0.003532     -0.002528     -0.000502
      0.31037      6.25142     14.54092        -0.001297     -0.000339      0.000203
 -----------------------------------------------------------------------------------
    total drift:                               -0.029407     -0.057373      0.015601
```

Strain 4 is ε₄ = 1.5%.

```
point 1
DAV:  14    -0.603820204365E+03    0.40833E-06   -0.11147E-06  2352   0.162E-02
   1 F= -.60382020E+03 E0= -.60382020E+03  d E =-.239820E-20
  in kB       3.54078    -4.35251    -3.72175     1.37306   -14.70523    -2.74533
  largest force 524.7 meV/Å
point 2
DAV:  12    -0.603857147914E+03   -0.10390E-05   -0.37641E-06  2448   0.261E-02
   1 F= -.60385715E+03 E0= -.60385715E+03  d E =-.152286E-24
  in kB      -2.03206    -1.47283    -3.12480     0.27042    -3.90035    -0.54423
  largest force 53.1 meV/Å
point 3
DAV:  12    -0.603858885092E+03    0.15854E-07   -0.91281E-06  2872   0.243E-02
   1 F= -.60385889E+03 E0= -.60385889E+03  d E =-.739979E-13
  in kB      -0.06373    -1.70932    -1.60272     0.92285    -3.69916    -0.27528
  largest force 45.9 meV/Å
point 4
DAV:  12    -0.603860003395E+03    0.18503E-07   -0.15998E-06  2176   0.187E-02
   1 F= -.60386000E+03 E0= -.60386000E+03  d E =-.682192E-13
  in kB      -0.34737    -1.32335    -2.24459     0.86006    -4.03480    -0.66161
  largest force 28.0 meV/Å
point 5
DAV:  14    -0.603860182087E+03   -0.11218E-06   -0.15717E-06  1992   0.204E-02
   1 F= -.60386018E+03 E0= -.60386018E+03  d E =-.563829E-13
  in kB      -0.89924    -1.32742    -2.55955     0.63895    -4.13220    -0.73393
  largest force 10.2 meV/Å
point 6
DAV:  16    -0.603818117948E+03   -0.15157E-05   -0.10054E-06  2160   0.151E-02
   1 F= -.60381812E+03 E0= -.60381812E+03  d E =-.539198E-21
  in kB      -5.28929    -3.06089    -5.81377    -0.58581    -4.56490    -0.94775
  largest force 158.0 meV/Å
point 7
DAV:  18    -0.603859982295E+03   -0.20016E-05   -0.67762E-06  2576   0.398E-02
   1 F= -.60385998E+03 E0= -.60385998E+03  d E =-.492973E-12
  in kB      -1.29822    -1.74701    -2.82867     0.61574    -4.16554    -0.69479
  largest force 29.3 meV/Å
point 8
DAV:  14    -0.603860214723E+03   -0.16445E-06   -0.78604E-07  1872   0.144E-02
   1 F= -.60386021E+03 E0= -.60386021E+03  d E =-.402783E-11
  in kB      -0.90905    -1.36189    -2.49992     0.64872    -4.06832    -0.68109
  largest force 8.2 meV/Å
point 9
DAV:  14    -0.603860329919E+03   -0.14624E-06   -0.13926E-06  1728   0.180E-02
   1 F= -.60386033E+03 E0= -.60386033E+03  d E =-.361264E-31
  in kB      -0.83950    -1.45109    -2.40973     0.69292    -4.01767    -0.62813
  largest force 11.9 meV/Å
point 10
DAV:  14    -0.603860332199E+03   -0.83674E-07   -0.70424E-07  1704   0.104E-02
   1 F= -.60386033E+03 E0= -.60386033E+03  d E =-.163029E-30
  in kB      -0.75862    -1.39177    -2.34019     0.72252    -4.02256    -0.65578
  largest force 8.5 meV/Å
point 11
DAV:  14    -0.603860225577E+03   -0.93954E-07   -0.99623E-07  1848   0.153E-02
   1 F= -.60386023E+03 E0= -.60386023E+03  d E =-.234627E-31
  in kB      -0.75863    -1.28653    -2.49081     0.68496    -4.09986    -0.70190
  largest force 9.8 meV/Å
point 12
DAV:  14    -0.603860382095E+03   -0.10039E-06   -0.99349E-07  1800   0.983E-03
   1 F= -.60386038E+03 E0= -.60386038E+03  d E =-.763917E-31
  in kB      -0.69883    -1.40440    -2.38659     0.70812    -4.05397    -0.64022
  largest force 4.0 meV/Å
point 13
DAV:  14    -0.603860382503E+03   -0.10456E-07   -0.10715E-07  1584   0.467E-03
   1 F= -.60386038E+03 E0= -.60386038E+03  d E =-.101874E-30
  in kB      -0.70037    -1.40476    -2.38757     0.70788    -4.05373    -0.64008
  largest force 4.0 meV/Å
```

The last point's cell, positions and forces are:

```
  volume of cell :      793.65
      direct lattice vectors                 reciprocal lattice vectors
     4.978612100  0.001801600  0.002382400     0.200849791  0.009883704  0.012170100
    -0.408556000  8.225387300  0.062537800    -0.000049044  0.121491666  0.010616836
    -1.090182000 -1.692842800 19.366675800    -0.000024549 -0.000393530  0.051599307

 POSITION                                       TOTAL-FORCE (eV/Angst)
 -----------------------------------------------------------------------------------
     -0.95039      5.41188     11.69952        -0.000182      0.000401      0.000063
      1.97317      1.75553      8.61362        -0.001020     -0.000451     -0.001246
      0.81013      7.47381      8.29899        -0.000656     -0.000804      0.002003
      1.90872      1.45199     12.25539         0.001318      0.000049      0.001400
      0.24568      0.69639     10.25809         0.002064      0.000091     -0.000278
      3.32668      5.84062      9.21887        -0.002122      0.000242      0.001561
     -0.51331      1.14479      7.78231        -0.001045     -0.002034      0.001070
      1.54701      4.77901     10.82911         0.000326      0.001121      0.001267
      2.67705     -0.93606     11.10677        -0.000572     -0.000091     -0.000040
      1.69337      5.27684      7.18901        -0.000009      0.000210     -0.001117
      4.19366      5.99972      6.77226         0.000340     -0.001727      0.000909
     -0.48141      0.53549     12.75750         0.002588     -0.000223     -0.000033
     -0.14501      2.93434     11.59698         0.000862      0.001012      0.003386
      3.63625      3.62558      7.83011        -0.000424      0.000238      0.000341
      2.64747      1.87098      6.05933         0.002388      0.000156     -0.002625
      0.88685      4.67167     13.38419        -0.000673      0.001885      0.001795
      2.39607     -0.88425     13.99238         0.003857     -0.000275     -0.000819
      1.14076      7.40969      5.64798        -0.002812      0.001328      0.001742
      4.70301      2.30459      2.12632         0.000368      0.001734     -0.001688
      1.29305      5.06164     18.49501        -0.002061      0.001757     -0.000581
      0.62965      2.39354     17.88456         0.000712     -0.000367     -0.000642
      1.89977      6.26592      2.65079         0.000623      0.000318     -0.001409
      0.32441      5.46761      0.62177        -0.000719     -0.000116      0.000078
      3.13450      1.01017     18.74049        -0.000039      0.000721      0.000663
      3.67083      4.35728     17.32829        -0.001207     -0.001318      0.000661
      2.22232      1.41329      0.80992         0.000017     -0.001520      0.000369
      2.73760      4.13387      1.46759         0.000489     -0.000864     -0.001576
      1.48269      0.25632     16.74139         0.001175      0.000605     -0.001179
     -0.98937      0.94624     16.31277         0.000118     -0.000141      0.000099
      4.38508      5.53184      3.04513         0.000360     -0.001889     -0.000862
     -0.07908      7.80749      1.78352        -0.001343      0.000749      0.001451
      3.37633     -1.35492     17.53772        -0.000313     -0.000340     -0.001011
      1.72817      5.17405     15.87528         0.000577     -0.000219     -0.000924
      1.72903      1.31780      3.65191         0.000966      0.000510     -0.001431
      2.49364      4.10812      4.15979        -0.000633      0.000076     -0.000452
      0.90818      2.40596     15.20964        -0.001548      0.000547      0.000084
      0.72879      6.57799      6.93363        -0.000335      0.000734     -0.001158
      0.34562      4.44970     11.87196         0.000069      0.000405     -0.000291
      3.17227      2.10094      7.57627         0.000466     -0.000288     -0.000492
      0.38107      1.41352     11.69887        -0.000207     -0.000195      0.000465
      3.20664      5.17581      7.75529         0.000395      0.000308     -0.001537
      0.73854      0.70788      8.72607        -0.000340      0.000602     -0.000739
      2.78600      5.82629     10.73145         0.000394     -0.000247     -0.000108
      0.51061      1.55415     16.48271         0.000228     -0.000576     -0.000096
      2.87432      4.95853      2.88242        -0.000063      0.000775      0.000700
      2.39911      5.37753     17.33704        -0.000431     -0.000248      0.000727
      0.40420      6.28189      2.02053         0.000192      0.000278      0.000810
      2.98685      0.19965     17.34050        -0.000088     -0.000377     -0.000310
      2.84156     -0.01432     12.59555         0.000759      0.000257      0.001491
      1.03262      1.13520      2.06673        -0.000981     -0.001433      0.000422
     -0.02032      3.90372     18.42932         0.000785     -0.000532      0.000103
      3.46120      2.65052      0.92987        -0.002021     -0.000972     -0.001077
      2.41577      3.55779     14.48025        -0.001031     -0.000804      0.000796
      1.05639      2.95527      4.99938        -0.001455      0.000387     -0.000438
      3.15823      0.12501      4.77061         0.001333      0.000357     -0.000658
      0.31463      6.36570     14.72170         0.000560      0.000195      0.000361
 -----------------------------------------------------------------------------------
    total drift:                               -0.038329     -0.050517      0.007479
```

Strain 4 reversed is ε₄ = −1.5%.

```
point 1
DAV:  14    -0.603820132112E+03    0.21681E-05   -0.54951E-06  2496   0.292E-02
   1 F= -.60382013E+03 E0= -.60382013E+03  d E =-.544621E-12
  in kB      -7.27770     0.66519     0.30766    -1.32932    14.73817     2.63919
  largest force 525.0 meV/Å
point 2
DAV:  12    -0.603851569868E+03    0.55815E-06   -0.33539E-06  2320   0.215E-02
   1 F= -.60385157E+03 E0= -.60385157E+03  d E =-.225062E-29
  in kB      -1.96284    -2.39623    -0.79369     0.49469     3.78536     0.24411
  largest force 110.4 meV/Å
point 3
DAV:  13    -0.603823555749E+03    0.26781E-05   -0.34787E-06  2456   0.315E-02
   1 F= -.60382356E+03 E0= -.60382356E+03  d E =-.617475E-13
  in kB      -6.73277    -5.50680    -5.14718    -2.20511     1.55216     0.17447
  largest force 262.3 meV/Å
point 4
DAV:  11    -0.603857047538E+03    0.19013E-05   -0.43453E-06  2528   0.359E-02
   1 F= -.60385705E+03 E0= -.60385705E+03  d E =-.287050E-12
  in kB      -4.01061    -2.11284    -2.08978    -0.66887     4.68787     0.55664
  largest force 34.1 meV/Å
point 5
DAV:  15    -0.603856935071E+03    0.15459E-05   -0.28917E-06  2064   0.281E-02
   1 F= -.60385694E+03 E0= -.60385694E+03  d E =-.133328E-29
  in kB      -3.93187    -2.44710    -2.24724    -0.56752     4.73666     0.43595
  largest force 24.5 meV/Å
point 6
DAV:  14    -0.603857740451E+03   -0.11587E-06   -0.92362E-07  1968   0.166E-02
   1 F= -.60385774E+03 E0= -.60385774E+03  d E =-.712641E-28
  in kB      -3.88754    -2.60798    -2.18919    -0.46399     4.55798     0.43543
  largest force 7.4 meV/Å
point 7
DAV:  14    -0.603857439006E+03   -0.18021E-06   -0.15813E-06  1992   0.227E-02
   1 F= -.60385744E+03 E0= -.60385744E+03  d E =-.273292E-25
  in kB      -3.85728    -2.44102    -2.06611    -0.42584     4.59068     0.45485
  largest force 8.1 meV/Å
point 8
DAV:  14    -0.603857762881E+03   -0.15552E-06   -0.97651E-07  1824   0.151E-02
   1 F= -.60385776E+03 E0= -.60385776E+03  d E =-.588828E-25
  in kB      -3.88164    -2.51559    -2.14983    -0.46611     4.58458     0.42713
  largest force 2.6 meV/Å
point 9
DAV:  14    -0.603857737940E+03   -0.97352E-07   -0.14439E-06  1752   0.224E-02
   1 F= -.60385774E+03 E0= -.60385774E+03  d E =-.122186E-24
  in kB      -3.90162    -2.39289    -2.15814    -0.49973     4.61425     0.41877
  largest force 13.8 meV/Å
point 10
DAV:  14    -0.603857774542E+03   -0.77183E-07   -0.95361E-07  1728   0.154E-02
   1 F= -.60385777E+03 E0= -.60385777E+03  d E =-.146120E-23
  in kB      -3.88978    -2.52248    -2.14877    -0.45446     4.58742     0.44784
  largest force 9.8 meV/Å
point 11
DAV:  14    -0.603857721118E+03   -0.80916E-07   -0.83841E-07  1800   0.151E-02
   1 F= -.60385772E+03 E0= -.60385772E+03  d E =-.157204E-23
  in kB      -3.90053    -2.48136    -2.25157    -0.48370     4.62654     0.39599
  largest force 7.3 meV/Å
point 12
DAV:  14    -0.603857776996E+03   -0.10207E-06   -0.13763E-06  1728   0.141E-02
   1 F= -.60385778E+03 E0= -.60385778E+03  d E =-.741944E-23
  in kB      -3.89865    -2.44952    -2.14001    -0.45028     4.60205     0.44034
  largest force 12.7 meV/Å
point 13
DAV:  14    -0.603857748395E+03   -0.11230E-06   -0.11892E-06  1728   0.141E-02
   1 F= -.60385775E+03 E0= -.60385775E+03  d E =-.165815E-23
  in kB      -3.88239    -2.42664    -2.21615    -0.46501     4.62575     0.38656
  largest force 13.8 meV/Å
point 14
DAV:  14    -0.603857663537E+03   -0.16628E-06   -0.16249E-06  1800   0.186E-02
   1 F= -.60385766E+03 E0= -.60385766E+03  d E =-.396913E-23
  in kB      -3.95391    -2.57843    -2.27761    -0.51550     4.59184     0.44197
  largest force 12.7 meV/Å
point 15
DAV:  14    -0.603857768040E+03   -0.10418E-06   -0.86626E-07  1800   0.141E-02
   1 F= -.60385777E+03 E0= -.60385777E+03  d E =-.813621E-23
  in kB      -3.89574    -2.47556    -2.14527    -0.47559     4.61177     0.43583
  largest force 3.7 meV/Å
point 16
DAV:  14    -0.603857768507E+03   -0.13897E-07   -0.10422E-07  1584   0.499E-03
   1 F= -.60385777E+03 E0= -.60385777E+03  d E =-.824183E-23
  in kB      -3.89480    -2.47509    -2.14424    -0.47608     4.61154     0.43617
  largest force 3.6 meV/Å
```

The last point's cell, positions and forces are:

```
  volume of cell :      793.65
      direct lattice vectors                 reciprocal lattice vectors
     4.978612100  0.001766000  0.002355600     0.200849791  0.010067378  0.012319733
    -0.408556000  8.225374500 -0.060843000    -0.000049043  0.121664598  0.012440509
    -1.090182000 -1.983549800 19.394248800    -0.000024549  0.000380459  0.051599209

 POSITION                                       TOTAL-FORCE (eV/Angst)
 -----------------------------------------------------------------------------------
     -0.92071      5.24281     11.58701         0.001472      0.000193     -0.000015
      1.92420      1.64636      8.60058         0.000996     -0.000737     -0.000693
      0.81587      7.35378      8.15164        -0.000337      0.000690      0.001067
      1.88955      1.27546     12.26808        -0.000230     -0.000505      0.000607
      0.24813      0.49824     10.25863         0.000476     -0.000468      0.000081
      3.31433      5.73186      9.12238         0.000193      0.001912     -0.000695
      4.41596      1.00027      7.80540         0.000128     -0.000324      0.000950
      1.57662      4.58315     10.74375         0.000217     -0.003494     -0.000801
      2.65800     -1.12520     11.15831        -0.002780      0.001278      0.000817
      1.70866      5.14572      7.07487        -0.000052      0.000191     -0.003387
      4.20840      5.83863      6.66925         0.000295      0.000229     -0.001277
     -0.50120      0.38191     12.76374        -0.002035      0.000014     -0.001155
     -0.14330      2.75489     11.53132        -0.001418     -0.000257     -0.000063
      3.62555      3.49457      7.80689        -0.000119     -0.001087      0.000998
      2.62618      1.75984      6.05083         0.000996     -0.000702     -0.001130
      0.89839      4.47774     13.29842         0.000003     -0.000025      0.001014
      2.39331     -1.05897     14.03087        -0.000191     -0.000847      0.000015
      1.13514      7.26666      5.50689        -0.000940     -0.000404     -0.000533
     -0.19673      2.29769      2.05656         0.000063     -0.000846      0.000716
      1.24264      4.85179     18.41880        -0.000391      0.000073      0.000144
      0.63365      2.17471     17.81492        -0.000464      0.000060     -0.001896
      1.89559      6.22365      2.59919        -0.000157      0.000581      0.001008
      0.34078      5.43817      0.55042        -0.000592      0.000046      0.001331
      3.13110      0.77849     18.71163         0.000160     -0.000604     -0.001753
      3.62009      4.10492     17.29668        -0.000922      0.000934     -0.002210
      2.30017      1.35550      0.79348        -0.000338      0.001556     -0.000515
      2.74006      4.08175      1.44105         0.000573     -0.000193      0.000536
      1.48649      0.02351     16.70673         0.000040      0.000323      0.002005
     -0.98449      0.69180     16.28136         0.000456      0.000755      0.000298
      4.38022      5.51743      2.97785         0.000320     -0.000103      0.001601
     -0.05228      7.77820      1.67112         0.000445      0.001331      0.001292
      3.35860     -1.59135     17.55743        -0.000481      0.000198     -0.000869
      1.70650      4.94417     15.79750        -0.000934     -0.000783      0.000414
      1.75723      1.25752      3.63502         0.001946      0.000227     -0.000451
      2.51145      4.07046      4.12791        -0.000616     -0.000673     -0.001026
      0.89713      2.15883     15.14403         0.002109      0.000837     -0.000240
      0.73694      6.44039      6.80139        -0.000045      0.001477      0.001212
      0.36416      4.26890     11.78099        -0.000699      0.000078      0.000598
      3.13990      1.97332      7.57410         0.000148      0.000976     -0.000644
      0.36776      1.23334     11.69045        -0.000754     -0.000462     -0.000653
      3.21317      5.04597      7.66789         0.000738     -0.000902      0.000130
      0.71292      0.56925      8.71906         0.000173      0.000394     -0.000460
      2.79671      5.65555     10.64195         0.000527      0.000820     -0.000317
      0.51152      1.31735     16.42893        -0.000490     -0.001937      0.001567
      2.87521      4.92036      2.84344        -0.000290     -0.000987     -0.000330
      2.36360      5.14222     17.26675         0.000486     -0.000355     -0.000212
      0.40692      6.25101      1.95005        -0.000150      0.000096     -0.000871
      2.98723     -0.03780     17.31591        -0.000140     -0.000337      0.000919
      2.82617     -0.18602     12.63120         0.000013      0.001139      0.001018
      1.08811      1.10227      2.03516         0.000608      0.000725     -0.000426
     -0.04663      3.66422     18.37349         0.001593     -0.000533      0.000533
      3.50921      2.62831      0.89187         0.000517      0.000871      0.000610
      2.39688      3.32506     14.40892        -0.000536      0.000910      0.000438
      1.07967      2.89931      4.96968         0.001200     -0.000408     -0.000530
      3.14527      0.01795      4.76614        -0.000703     -0.001700      0.000523
      0.32071      6.16455     14.63319        -0.000089      0.000758      0.000710
 -----------------------------------------------------------------------------------
    total drift:                                0.046924      0.024750     -0.011226
```

Strain 5 is ε₅ = 1.5%.

```
point 1
DAV:  11    -0.603815484977E+03    0.21412E-05   -0.35491E-06  2632   0.195E-02
   1 F= -.60381548E+03 E0= -.60381548E+03  d E =-.137101E-22
  in kB      -3.50799    -0.38884     1.58117     5.45054    -2.79129   -16.13990
  largest force 446.4 meV/Å
point 2
DAV:  12    -0.603857660993E+03    0.16572E-05   -0.72804E-06  2704   0.230E-02
   1 F= -.60385766E+03 E0= -.60385766E+03  d E =-.302767E-19
  in kB      -2.59039    -2.21854    -1.55416     0.54520    -0.76740    -2.29273
  largest force 49.5 meV/Å
point 3
DAV:  12    -0.603859908714E+03    0.19948E-05   -0.56054E-06  2560   0.242E-02
   1 F= -.60385991E+03 E0= -.60385991E+03  d E =-.772419E-31
  in kB      -0.80538    -0.82111    -1.30850     1.28087    -0.27378    -3.07843
  largest force 49.2 meV/Å
point 4
DAV:  12    -0.603860933271E+03   -0.54526E-06   -0.16609E-06  2224   0.165E-02
   1 F= -.60386093E+03 E0= -.60386093E+03  d E =-.257212E-23
  in kB      -1.85458    -1.13460    -1.77652     1.30313    -0.48358    -3.76934
  largest force 18.1 meV/Å
point 5
DAV:  14    -0.603861249564E+03    0.26630E-08   -0.10270E-06  1968   0.156E-02
   1 F= -.60386125E+03 E0= -.60386125E+03  d E =-.336598E-22
  in kB      -2.24856    -1.39551    -1.56246     1.20012    -0.48927    -3.66808
  largest force 14.2 meV/Å
point 6
DAV:  14    -0.603860887598E+03   -0.21449E-06   -0.18739E-06  1968   0.215E-02
   1 F= -.60386089E+03 E0= -.60386089E+03  d E =-.106044E-20
  in kB      -2.05607    -1.40504    -1.50175     1.27699    -0.42856    -3.60315
  largest force 10.7 meV/Å
point 7
DAV:  14    -0.603861345611E+03   -0.74251E-07   -0.78678E-07  1872   0.113E-02
   1 F= -.60386135E+03 E0= -.60386135E+03  d E =-.100393E-19
  in kB      -2.05234    -1.32519    -1.59387     1.21931    -0.44961    -3.57865
  largest force 5.8 meV/Å
point 8
DAV:  14    -0.603861337282E+03   -0.12582E-06   -0.10923E-06  1800   0.171E-02
   1 F= -.60386134E+03 E0= -.60386134E+03  d E =-.141938E-18
  in kB      -1.70696    -1.16657    -1.69648     1.24711    -0.39836    -3.45406
  largest force 18.6 meV/Å
point 9
DAV:  14    -0.603861309690E+03   -0.23501E-07   -0.13508E-06  1776   0.133E-02
   1 F= -.60386131E+03 E0= -.60386131E+03  d E =-.166507E-16
  in kB      -2.04702    -1.34491    -1.61772     1.31269    -0.44177    -3.75945
  largest force 16.8 meV/Å
point 10
DAV:  14    -0.603861090850E+03   -0.94544E-07   -0.96949E-07  1920   0.131E-02
   1 F= -.60386109E+03 E0= -.60386109E+03  d E =-.690617E-16
  in kB      -2.18957    -1.38476    -1.59686     1.16095    -0.52112    -3.68474
  largest force 19.2 meV/Å
point 11
DAV:  14    -0.603861425297E+03   -0.74491E-07   -0.70860E-07  1872   0.112E-02
   1 F= -.60386143E+03 E0= -.60386143E+03  d E =-.125146E-14
  in kB      -1.91609    -1.26729    -1.65841     1.25855    -0.43135    -3.61738
  largest force 5.6 meV/Å
point 12
DAV:  14    -0.603861425712E+03   -0.75233E-08   -0.10435E-07  1584   0.532E-03
   1 F= -.60386143E+03 E0= -.60386143E+03  d E =-.100719E-13
  in kB      -1.91745    -1.26775    -1.65826     1.25712    -0.43103    -3.61758
  largest force 6.0 meV/Å
```

The last point's cell, positions and forces are:

```
  volume of cell :      793.65
      direct lattice vectors                 reciprocal lattice vectors
     4.978629900  0.001783800  0.039708600     0.200769251  0.009974979  0.010738458
    -0.408549600  8.225380900 -0.002216800    -0.000135511  0.121571293  0.011529040
    -0.944828500 -1.838196300 19.372285900    -0.000411545 -0.000006535  0.051599442

 POSITION                                       TOTAL-FORCE (eV/Angst)
 -----------------------------------------------------------------------------------
     -0.83403      5.32792     11.63026         0.001059     -0.000700      0.000925
      1.97815      1.71608      8.60609         0.000430     -0.000234     -0.000893
      0.86992      7.41960      8.22536        -0.001132     -0.000165      0.000759
      1.98299      1.35250     12.25966         0.001860      0.000188      0.000985
      0.30475      0.59544     10.26468         0.000611     -0.001102     -0.000621
      3.40640      5.78183      9.19243        -0.000800      0.001325      0.000656
      4.47533      1.05851      7.83682        -0.002108     -0.000136     -0.000535
      1.66891      4.65757     10.80744        -0.001340     -0.000110      0.000016
      2.74953     -1.04854     11.16385         0.000121      0.000763     -0.000294
      1.77168      5.21423      7.15654        -0.001344      0.000063     -0.001929
      4.27600      5.91038      6.74412        -0.002016     -0.001785     -0.000309
     -0.41158      0.45310     12.76645         0.001482      0.000963     -0.000469
     -0.05835      2.84170     11.58061         0.000324      0.000092     -0.000399
      3.69216      3.55287      7.83872        -0.001199      0.000357      0.001244
      2.69660      1.81489      6.06698        -0.000439      0.000350     -0.000438
      0.98172      4.57809     13.35321         0.000846     -0.000063      0.001150
      2.47543     -0.96737     14.04000         0.001003      0.000284      0.000637
      1.21253      7.33128      5.58181        -0.002338     -0.000452     -0.000500
     -0.20299      2.31223      2.08733         0.000877     -0.000688      0.001033
      1.37946      4.98030     18.45922         0.003348     -0.000581      0.000121
      0.76534      2.30604     17.83512         0.000733     -0.001494      0.000985
      1.90061      6.24089      2.63417         0.000937      0.001036      0.000604
      0.32730      5.45484      0.59275        -0.000624      0.000694     -0.001760
      3.28388      0.89905     18.74263         0.000198     -0.000106      0.001394
      3.76262      4.23274     17.34131        -0.000330      0.000658     -0.001122
      2.30163      1.37087      0.83493        -0.001633      0.002139      0.000307
      2.75095      4.09821      1.48550        -0.000844     -0.001110      0.000667
      1.61878      0.15112     16.74353        -0.000083     -0.000827     -0.000174
     -0.84858      0.82458     16.27906        -0.000239     -0.001482      0.001680
      4.38140      5.53148      3.05113         0.000788      0.001484     -0.000600
     -0.05082      7.79975      1.73606        -0.000548      0.000442      0.000722
      3.49700     -1.46864     17.55592         0.000901     -0.000366      0.001340
      1.83971      5.05794     15.84508        -0.000143     -0.000541     -0.001279
      1.76430      1.28594      3.66571        -0.000719      0.001357     -0.000539
      2.50482      4.09498      4.17229        -0.000631      0.002432     -0.000368
      1.04292      2.27501     15.16423         0.000450     -0.000570     -0.001425
      0.80303      6.50689      6.87282        -0.000144      0.000134     -0.001239
      0.44883      4.35433     11.83708         0.001187      0.000565     -0.002732
      3.20438      2.03469      7.59200        -0.001956     -0.001088      0.002112
      0.45546      1.31766     11.70138        -0.002249     -0.000837     -0.000529
      3.28036      5.10701      7.73402         0.003849     -0.000381     -0.000170
      0.76823      0.63953      8.72422         0.000625     -0.002027      0.001565
      2.88803      5.72960     10.71204        -0.000778      0.001593     -0.002316
      0.64746      1.44262     16.45130        -0.002443      0.002510      0.000754
      2.87768      4.93967      2.88817         0.000687     -0.002002      0.002541
      2.50336      5.26702     17.31058        -0.001339      0.000750      0.001504
      0.41063      6.26922      1.99139        -0.001529     -0.001054      0.001511
      3.12153      0.08800     17.34475         0.001531      0.002314     -0.001054
      2.91558     -0.10577     12.63654        -0.000346      0.000634      0.001475
      1.08496      1.12013      2.07075         0.001701     -0.005697     -0.000351
      0.08849      3.79754     18.39264         0.001616      0.001405     -0.000521
      3.51397      2.63709      0.94583        -0.002451     -0.001355     -0.002801
      2.52430      3.45686     14.43556        -0.000845      0.001605      0.001414
      1.09734      2.91370      5.02097         0.001911      0.000117     -0.001538
      3.20557      0.08196      4.76758         0.003039      0.000522      0.000463
      0.41158      6.25592     14.70292         0.000474      0.000175     -0.001659
 -----------------------------------------------------------------------------------
    total drift:                                0.042895      0.022886      0.015017
```

Strain 5 reversed is ε₅ = −1.5%.

```
point 1
DAV:  12    -0.603814904544E+03    0.10075E-05   -0.25156E-06  2520   0.201E-02
   1 F= -.60381490E+03 E0= -.60381490E+03  d E =-.527770E-21
  in kB       0.30717    -3.19467    -4.78007    -5.35700     2.60043    16.10802
  largest force 443.0 meV/Å
point 2
DAV:  12    -0.603857307657E+03   -0.26135E-05   -0.19884E-05  3840   0.315E-02
   1 F= -.60385731E+03 E0= -.60385731E+03  d E =-.617548E-21
  in kB      -1.16065    -3.52240    -2.73243    -0.43696    -0.02749     2.65152
  largest force 54.7 meV/Å
point 3
DAV:  14    -0.603853778727E+03    0.12696E-05   -0.65924E-06  2488   0.254E-02
   1 F= -.60385378E+03 E0= -.60385378E+03  d E =-.978312E-15
  in kB      -4.99339    -3.11684    -2.70621    -1.83821     1.11921     2.83452
  largest force 116.5 meV/Å
point 4
DAV:  12    -0.603860015802E+03   -0.54604E-06   -0.67946E-06  2544   0.216E-02
   1 F= -.60386002E+03 E0= -.60386002E+03  d E =-.835452E-27
  in kB      -1.72669    -3.12158    -2.71534    -0.98836     0.29721     3.29327
  largest force 24.5 meV/Å
point 5
DAV:  14    -0.603861169849E+03    0.16203E-06   -0.13395E-06  2040   0.142E-02
   1 F= -.60386117E+03 E0= -.60386117E+03  d E =-.209153E-27
  in kB      -2.66071    -2.95845    -2.45636    -1.30706     0.60707     3.83255
  largest force 13.8 meV/Å
point 6
DAV:  14    -0.603860951891E+03   -0.23079E-06   -0.15681E-06  2040   0.192E-02
   1 F= -.60386095E+03 E0= -.60386095E+03  d E =-.508057E-22
  in kB      -2.50225    -2.86570    -2.28068    -0.97128     0.57207     3.68672
  largest force 25.8 meV/Å
point 7
DAV:  14    -0.603861347661E+03    0.12151E-06   -0.21234E-06  1920   0.245E-02
   1 F= -.60386135E+03 E0= -.60386135E+03  d E =-.347900E-25
  in kB      -2.59015    -3.04360    -2.46393    -1.20788     0.61149     3.76495
  largest force 9.7 meV/Å
point 8
DAV:  14    -0.603861213451E+03   -0.14214E-06   -0.14092E-06  1824   0.178E-02
   1 F= -.60386121E+03 E0= -.60386121E+03  d E =-.310236E-24
  in kB      -2.38217    -3.29559    -2.49724    -1.07948     0.54180     3.63137
  largest force 37.2 meV/Å
point 9
DAV:  14    -0.603861408739E+03   -0.68590E-07   -0.68319E-07  1776   0.108E-02
   1 F= -.60386141E+03 E0= -.60386141E+03  d E =-.332878E-23
  in kB      -2.37476    -3.00632    -2.54082    -1.09341     0.53593     3.64031
  largest force 9.8 meV/Å
point 10
DAV:  14    -0.603861453660E+03   -0.47439E-07   -0.84712E-07  1872   0.103E-02
   1 F= -.60386145E+03 E0= -.60386145E+03  d E =-.604895E-23
  in kB      -2.52346    -2.90452    -2.77829    -1.11554     0.62137     3.63978
  largest force 13.2 meV/Å
point 11
DAV:  14    -0.603861545824E+03   -0.11254E-06   -0.12832E-06  1872   0.151E-02
   1 F= -.60386155E+03 E0= -.60386155E+03  d E =-.244484E-23
  in kB      -2.54358    -2.94109    -2.87925    -1.08699     0.70933     3.62594
  largest force 14.9 meV/Å
point 12
DAV:  14    -0.603861591728E+03   -0.11350E-06   -0.87927E-07  1800   0.106E-02
   1 F= -.60386159E+03 E0= -.60386159E+03  d E =-.268178E-23
  in kB      -2.55649    -2.99830    -2.81894    -1.14635     0.72226     3.62079
  largest force 8.0 meV/Å
point 13
DAV:  14    -0.603861589548E+03   -0.90964E-07   -0.98148E-07  1752   0.109E-02
   1 F= -.60386159E+03 E0= -.60386159E+03  d E =-.220226E-22
  in kB      -2.48909    -2.96383    -2.76356    -1.12371     0.65515     3.58836
  largest force 8.1 meV/Å
point 14
DAV:  14    -0.603861575650E+03   -0.10418E-06   -0.11303E-06  1704   0.143E-02
   1 F= -.60386158E+03 E0= -.60386158E+03  d E =-.496309E-22
  in kB      -2.47013    -3.05799    -2.76773    -1.04622     0.63672     3.56668
  largest force 11.8 meV/Å
point 15
DAV:  14    -0.603861548881E+03    0.24214E-07   -0.13764E-06  1872   0.203E-02
   1 F= -.60386155E+03 E0= -.60386155E+03  d E =-.386608E-23
  in kB      -2.63406    -2.92351    -2.78826    -1.16652     0.74667     3.63982
  largest force 12.7 meV/Å
point 16
DAV:  14    -0.603861597717E+03   -0.16921E-06   -0.18270E-06  1800   0.202E-02
   1 F= -.60386160E+03 E0= -.60386160E+03  d E =-.235307E-22
  in kB      -2.44349    -2.94613    -2.85694    -1.12035     0.69928     3.58431
  largest force 11.9 meV/Å
point 17
DAV:  14    -0.603861533364E+03   -0.97563E-07   -0.83515E-07  1872   0.124E-02
   1 F= -.60386153E+03 E0= -.60386153E+03  d E =-.942940E-22
  in kB      -2.52659    -2.98508    -2.70694    -1.06825     0.60391     3.58981
  largest force 8.7 meV/Å
point 18
DAV:  14    -0.603861565648E+03   -0.49280E-07   -0.10309E-06  1728   0.134E-02
   1 F= -.60386157E+03 E0= -.60386157E+03  d E =-.262956E-22
  in kB      -2.63877    -2.98511    -2.72064    -1.16139     0.71968     3.63950
  largest force 11.4 meV/Å
point 19
DAV:  14    -0.603861591702E+03   -0.15154E-06   -0.13438E-06  1752   0.144E-02
   1 F= -.60386159E+03 E0= -.60386159E+03  d E =-.129518E-22
  in kB      -2.55830    -2.99861    -2.81694    -1.14199     0.71911     3.62040
  largest force 9.8 meV/Å
point 20
DAV:  14    -0.603861592288E+03   -0.15003E-07   -0.14744E-07  1584   0.586E-03
   1 F= -.60386159E+03 E0= -.60386159E+03  d E =-.124336E-22
  in kB      -2.55757    -2.99945    -2.81879    -1.14422     0.72068     3.62061
  largest force 8.2 meV/Å
```

The last point's cell, positions and forces are:

```
  volume of cell :      793.65
      direct lattice vectors                 reciprocal lattice vectors
     4.978594300  0.001783800 -0.034970600     0.200952928  0.009974981  0.013751375
    -0.408562400  8.225380900  0.003911600     0.000037419  0.121571293  0.011528305
    -1.235535500 -1.838196300 19.388638700     0.000362444 -0.000006535  0.051599074

 POSITION                                       TOTAL-FORCE (eV/Angst)
 -----------------------------------------------------------------------------------
     -1.03743      5.32400     11.65363         0.000370     -0.000659     -0.001126
      1.91580      1.68314      8.60586         0.000154      0.002735     -0.000291
      0.75363      7.40429      8.22732         0.000738      0.002245      0.003534
      1.81190      1.37067     12.26848         0.001262     -0.000097      0.001925
      0.18803      0.59662     10.25461         0.000455     -0.000657     -0.001683
      3.22885      5.79555      9.14875         0.001135      0.000329      0.002160
     -0.57580      1.08331      7.79100        -0.001990     -0.000386      0.004713
      1.45476      4.69757     10.76555        -0.001243     -0.002123     -0.000786
      2.57818     -1.01917     11.11076        -0.000503     -0.000838     -0.000248
      1.63263      5.20697      7.10428        -0.000126      0.000866      0.002523
      4.12867      5.92273      6.69791        -0.000331      0.001667      0.002399
     -0.57459      0.45941     12.75725         0.001249     -0.000401     -0.000297
     -0.23258      2.84400     11.55207        -0.001740      0.000837     -0.001188
      3.56866      3.56568      7.80772         0.000155      0.002608     -0.000063
      2.58219      1.81985      6.04276        -0.001390      0.000646     -0.000113
      0.80173      4.57237     13.32847         0.002059     -0.001007      0.000335
      2.30962     -0.97569     13.99327        -0.002778     -0.000192     -0.000215
      1.06494      7.34706      5.57603        -0.000735     -0.000747      0.000943
     -0.25453      2.29990      2.08786        -0.001003     -0.001719      0.002987
      1.14946      4.93768     18.45275        -0.000324      0.000046     -0.001228
      0.49631      2.26520     17.85830         0.000311     -0.003000     -0.002243
      1.89682      6.25079      2.61478        -0.002412     -0.000646     -0.000563
      0.33874      5.45118      0.58037        -0.002865      0.000321     -0.001253
      2.98539      0.89300     18.70314         0.000097     -0.000374     -0.001010
      3.52150      4.22808     17.28487         0.000521     -0.000130     -0.006163
      2.23536      1.39752      0.77199        -0.002131     -0.001319      0.000776
      2.73452      4.12176      1.41963        -0.002238     -0.003507      0.001204
      1.34799      0.13029     16.70361         0.003275     -0.000340     -0.003191
     -1.12675      0.81306     16.30925         0.001459     -0.000346     -0.002343
      4.38546      5.52551      2.97225        -0.001132     -0.003301      0.000672
     -0.07452      7.79155      1.71478        -0.001440      0.000378      0.001069
      3.23502     -1.47722     17.53556        -0.000751     -0.000072     -0.001715
      1.58973      5.05789     15.82719        -0.001320      0.001364     -0.001550
      1.72550      1.28921      3.62304         0.000201      0.000830      0.000277
      2.50433      4.08338      4.11106        -0.001224      0.002099      0.000652
      0.76097      2.28857     15.18382         0.002997      0.000252     -0.001480
      0.66384      6.50959      6.86280         0.000379      0.003506     -0.000357
      0.25940      4.36117     11.81545         0.001772      0.001900     -0.001184
      3.10708      2.03877      7.56065         0.001315     -0.000105     -0.002119
      0.29054      1.32503     11.69121         0.001164     -0.002115      0.001629
      3.13973      5.11381      7.69123         0.001134      0.001370     -0.001129
      0.68084      0.63432      8.72240         0.001865      0.002267     -0.002842
      2.69149      5.74978     10.66284        -0.001009     -0.002196      0.000929
      0.37279      1.42942     16.45577         0.001222      0.000223      0.001104
      2.87527      4.94256      2.83534        -0.001925     -0.000769     -0.001559
      2.25438      5.25334     17.29211        -0.001197     -0.002501      0.003847
      0.40290      6.26800      1.97782        -0.000698     -0.001107     -0.000759
      2.85123      0.07480     17.30726         0.001028      0.000288      0.001967
      2.74780     -0.09829     12.59804         0.000065     -0.001103      0.000509
      1.04447      1.12186      2.03007         0.003567      0.000869     -0.003895
     -0.15889      3.77083     18.40799         0.001364      0.003097      0.003789
      3.46669      2.64643      0.87363        -0.000638     -0.000991     -0.000531
      2.28629      3.42687     14.45096        -0.003965     -0.004095      0.002368
      1.04363      2.94330      4.94743         0.001755      0.000609     -0.001174
      3.10000      0.06130      4.77108        -0.000515     -0.000854     -0.000567
      0.21757      6.27064     14.65295         0.004554      0.006345      0.002551
 -----------------------------------------------------------------------------------
    total drift:                               -0.029755     -0.054827     -0.027213
```

Strain 6 is ε₆ = 1.5%.

```
point 1
DAV:  13    -0.603803572585E+03   -0.17965E-05   -0.15782E-06  2352   0.196E-02
   1 F= -.60380357E+03 E0= -.60380357E+03  d E =-.506030E-16
  in kB      -3.75820     1.22924    -3.95996   -19.28408     1.28105     5.39660
  largest force 437.1 meV/Å
point 2
DAV:  13    -0.603852476917E+03    0.20091E-05   -0.49144E-06  2472   0.344E-02
   1 F= -.60385248E+03 E0= -.60385248E+03  d E =-.353156E-11
  in kB      -0.60395    -1.86073    -0.09191    -3.63050     0.66284     0.50693
  largest force 109.1 meV/Å
point 3
DAV:  13    -0.603851294908E+03    0.13848E-05   -0.24985E-06  2400   0.352E-02
   1 F= -.60385129E+03 E0= -.60385129E+03  d E =-.573955E-11
  in kB      -2.30397    -2.49462    -0.54099    -4.31314     0.19115     0.90678
  largest force 109.1 meV/Å
point 4
DAV:  13    -0.603856427339E+03   -0.27975E-06   -0.83198E-07  2208   0.192E-02
   1 F= -.60385643E+03 E0= -.60385643E+03  d E =-.163801E-26
  in kB      -1.29548    -1.76150    -0.16889    -4.93577     0.70046     1.14331
  largest force 24.5 meV/Å
point 5
DAV:  14    -0.603856013364E+03    0.35149E-06   -0.48602E-06  2464   0.355E-02
   1 F= -.60385601E+03 E0= -.60385601E+03  d E =-.386434E-27
  in kB      -2.49075    -2.67312    -0.93511    -5.31192     0.60735     1.40112
  largest force 53.9 meV/Å
point 6
DAV:  14    -0.603857118501E+03   -0.39123E-07   -0.16348E-06  2160   0.194E-02
   1 F= -.60385712E+03 E0= -.60385712E+03  d E =-.162417E-23
  in kB      -1.62947    -2.05643    -0.54965    -4.94079     0.65557     1.15378
  largest force 8.5 meV/Å
point 7
DAV:  14    -0.603857099329E+03   -0.12060E-06   -0.12949E-06  1872   0.170E-02
   1 F= -.60385710E+03 E0= -.60385710E+03  d E =-.443355E-22
  in kB      -1.82317    -2.18959    -0.82081    -4.96570     0.64851     1.19208
  largest force 9.5 meV/Å
point 8
DAV:  14    -0.603857215011E+03   -0.72047E-07   -0.80976E-07  1752   0.139E-02
   1 F= -.60385722E+03 E0= -.60385722E+03  d E =-.112620E-20
  in kB      -1.75447    -2.11382    -0.78625    -4.96521     0.69646     1.20330
  largest force 9.0 meV/Å
point 9
DAV:  14    -0.603857532553E+03   -0.12816E-06   -0.11710E-06  1872   0.153E-02
   1 F= -.60385753E+03 E0= -.60385753E+03  d E =-.844146E-20
  in kB      -1.77008    -2.06684    -0.78879    -4.92820     0.77301     1.18553
  largest force 22.2 meV/Å
point 10
DAV:  14    -0.603858087247E+03   -0.25044E-07   -0.11065E-06  1968   0.177E-02
   1 F= -.60385809E+03 E0= -.60385809E+03  d E =-.414062E-22
  in kB      -1.85207    -1.84679    -0.73431    -4.77044     0.86396     1.15129
  largest force 13.0 meV/Å
point 11
DAV:  14    -0.603851349771E+03   -0.87918E-06   -0.25997E-06  2176   0.251E-02
   1 F= -.60385135E+03 E0= -.60385135E+03  d E =-.155012E-21
  in kB      -2.50605    -1.54514    -1.19024    -4.26026     1.17721     0.99044
  largest force 151.5 meV/Å
point 12
DAV:  14    -0.603858079047E+03    0.50255E-07   -0.12998E-06  2160   0.200E-02
   1 F= -.60385808E+03 E0= -.60385808E+03  d E =-.352198E-21
  in kB      -1.95645    -2.01771    -1.16430    -4.61530     0.86469     1.01579
  largest force 30.7 meV/Å
point 13
DAV:  14    -0.603858221815E+03   -0.14231E-06   -0.15839E-06  1824   0.189E-02
   1 F= -.60385822E+03 E0= -.60385822E+03  d E =-.681827E-21
  in kB      -1.91463    -1.92659    -1.11864    -4.63037     0.84918     1.08121
  largest force 17.8 meV/Å
point 14
DAV:  14    -0.603858156281E+03   -0.10186E-06   -0.12576E-06  1872   0.185E-02
   1 F= -.60385816E+03 E0= -.60385816E+03  d E =-.366933E-20
  in kB      -1.84143    -2.04467    -1.03717    -4.67449     0.81628     1.19511
  largest force 20.0 meV/Å
point 15
DAV:  14    -0.603858209161E+03   -0.13161E-06   -0.13906E-06  1848   0.157E-02
   1 F= -.60385821E+03 E0= -.60385821E+03  d E =-.202219E-20
  in kB      -1.89705    -2.13661    -1.28222    -4.63927     0.81292     1.04582
  largest force 13.9 meV/Å
point 16
DAV:  14    -0.603858237749E+03   -0.15702E-07   -0.20749E-06  1752   0.230E-02
   1 F= -.60385824E+03 E0= -.60385824E+03  d E =-.596721E-20
  in kB      -1.90208    -1.94186    -0.97216    -4.66709     0.87814     1.11284
  largest force 15.7 meV/Å
point 17
DAV:  14    -0.603858197343E+03   -0.91248E-07   -0.88241E-07  1824   0.147E-02
   1 F= -.60385820E+03 E0= -.60385820E+03  d E =-.196128E-20
  in kB      -1.89755    -2.00670    -1.05459    -4.68105     0.86005     1.14705
  largest force 8.8 meV/Å
point 18
DAV:  14    -0.603858239793E+03   -0.13560E-06   -0.11497E-06  1704   0.173E-02
   1 F= -.60385824E+03 E0= -.60385824E+03  d E =-.216679E-20
  in kB      -1.87795    -2.11698    -1.21326    -4.65256     0.83642     1.06820
  largest force 11.5 meV/Å
point 19
DAV:  14    -0.603858197234E+03   -0.65993E-07   -0.94146E-07  1704   0.185E-02
   1 F= -.60385820E+03 E0= -.60385820E+03  d E =-.292999E-20
  in kB      -1.89783    -2.00651    -1.05965    -4.68233     0.86173     1.14551
  largest force 12.5 meV/Å
point 20
DAV:  14    -0.603858197686E+03   -0.15796E-07   -0.10942E-07  1584   0.570E-03
   1 F= -.60385820E+03 E0= -.60385820E+03  d E =-.339145E-20
  in kB      -1.89965    -2.00988    -1.05629    -4.68072     0.86055     1.14715
  largest force 9.1 meV/Å
```

The last point's cell, positions and forces are:

```
  volume of cell :      793.65
      direct lattice vectors                 reciprocal lattice vectors
     4.978625500  0.039123400  0.002369000     0.200786272  0.008469082  0.012244228
    -0.346865600  8.222316700  0.000847400    -0.000960883  0.121578500  0.011528024
    -1.103968500 -1.846372700 19.380462300    -0.000024501 -0.000006351  0.051596356

 POSITION                                       TOTAL-FORCE (eV/Angst)
 -----------------------------------------------------------------------------------
     -0.91518      5.35178     11.66547         0.004675      0.005685     -0.001434
      1.98146      1.69075      8.58927         0.001757     -0.002842      0.000662
      0.88953      7.38886      8.25328         0.001100     -0.002767      0.002347
      1.88892      1.39984     12.27242        -0.002383      0.000925      0.001187
      0.25965      0.62702     10.24969        -0.001409      0.000948      0.000427
      3.36832      5.78793      9.17867        -0.001088     -0.000443      0.001467
     -0.50351      1.04041      7.77093         0.002341      0.001471     -0.004210
      1.58379      4.72945     10.79996         0.003558     -0.001347      0.003043
      2.65460     -0.97068     11.10278        -0.000788     -0.000593     -0.000808
      1.77386      5.20965      7.11792         0.000331     -0.000973     -0.002151
      4.27181      5.93191      6.73985         0.000276     -0.000387      0.000492
     -0.50017      0.48234     12.74392        -0.001932      0.001513      0.000439
     -0.13425      2.87663     11.54728        -0.001065     -0.001123     -0.003409
      3.68173      3.56117      7.82989         0.000236     -0.000919      0.001663
      2.67402      1.84341      6.04243        -0.000843     -0.000794     -0.000605
      0.91254      4.57592     13.35064        -0.000576     -0.001086      0.002913
      2.40369     -0.96425     13.98139         0.000640     -0.001017      0.000478
      1.18511      7.36044      5.60371        -0.000515      0.000379     -0.001011
      4.73248      2.35758      2.11032        -0.001861      0.000000     -0.001389
      1.30677      4.94640     18.43753         0.000032     -0.001627      0.000781
      0.65070      2.25298     17.87993        -0.000291      0.000475     -0.000147
      1.91570      6.27218      2.62836        -0.000065      0.001073      0.004266
      0.36030      5.48884      0.57472         0.003617     -0.001504      0.001504
      3.13902      0.88064     18.74047        -0.002840      0.001299      0.000149
      3.68586      4.22414     17.29134         0.000843      0.000692      0.001289
      2.25228      1.41080      0.81840         0.000279      0.001313      0.000582
      2.75689      4.15571      1.42871        -0.000614      0.002281      0.000666
      1.50868      0.13342     16.71705         0.000263     -0.000586     -0.000662
     -0.96578      0.78838     16.31704        -0.000879      0.000581     -0.000442
      4.40326      5.57080      2.99514         0.002917     -0.000631     -0.000272
     -0.03808      7.81943      1.73544         0.001431     -0.005080     -0.003026
      3.37192     -1.48069     17.55310         0.000923      0.001239      0.000519
      1.76745      5.07736     15.82199         0.000421     -0.000081     -0.000460
      1.73584      1.29781      3.65657        -0.002942     -0.001447     -0.001131
      2.54074      4.10107      4.11831        -0.000306     -0.002294      0.002560
      0.90164      2.29694     15.20661         0.002131     -0.000928     -0.002853
      0.79632      6.50489      6.88183        -0.001050     -0.000754      0.001696
      0.37686      4.38376     11.83328        -0.000561      0.000747     -0.001463
      3.19139      2.04568      7.56521        -0.000210     -0.000717      0.001536
      0.37136      1.35182     11.68640        -0.000416      0.000191     -0.000136
      3.27472      5.11572      7.71830        -0.000393     -0.000737      0.001343
      0.75503      0.63303      8.71898        -0.000087      0.000577      0.000288
      2.82038      5.78044     10.68849         0.000333     -0.000415      0.000316
      0.52466      1.42508     16.47311        -0.000304     -0.000276      0.000333
      2.90102      4.97035      2.84704         0.001382      0.000632     -0.001033
      2.42710      5.25920     17.29045         0.000664     -0.000323     -0.000288
      0.42733      6.28882      1.97986        -0.001748      0.001619      0.000432
      3.00453      0.07750     17.33751         0.000426     -0.000145      0.000163
      2.83275     -0.06380     12.59831         0.000824      0.001516     -0.000151
      1.04902      1.13677      2.06569        -0.002377     -0.002034     -0.005992
      0.00351      3.77356     18.39765         0.002549      0.002895      0.000147
      3.47919      2.66415      0.91475        -0.006993      0.005765     -0.001030
      2.41838      3.42789     14.44567         0.003139      0.000740      0.001233
      1.10169      2.96323      4.98855        -0.000685      0.000410     -0.001334
      3.14354      0.07295      4.76976        -0.004050     -0.000471      0.001102
      0.37798      6.29440     14.67141         0.002183     -0.000626     -0.000584
 -----------------------------------------------------------------------------------
    total drift:                               -0.062412     -0.024409     -0.005888
```

Strain 6 reversed is ε₆ = −1.5%.

```
point 1
DAV:  13    -0.603803375990E+03    0.15782E-05   -0.12286E-06  2352   0.195E-02
   1 F= -.60380338E+03 E0= -.60380338E+03  d E =-.118529E-22
  in kB       0.57186    -4.62387     0.22932    19.26400    -1.41926    -5.40843
  largest force 448.8 meV/Å
point 2
DAV:  11    -0.603820629405E+03    0.14051E-05   -0.72443E-06  2784   0.236E-02
   1 F= -.60382063E+03 E0= -.60382063E+03  d E =-.154397E-31
  in kB      -8.04024    -3.63150    -7.32037     1.78601     1.48418    -0.26789
  largest force 288.4 meV/Å
point 3
DAV:  13    -0.603815577383E+03   -0.12611E-05   -0.97657E-06  2832   0.353E-02
   1 F= -.60381558E+03 E0= -.60381558E+03  d E =-.427774E-20
  in kB       1.52663     1.32119    -3.56340    -1.34100    -1.35108     0.97903
  largest force 338.4 meV/Å
point 4
DAV:  13    -0.603847094934E+03   -0.14027E-05   -0.34113E-06  2416   0.285E-02
   1 F= -.60384709E+03 E0= -.60384709E+03  d E =-.113863E-13
  in kB      -4.82745    -2.74468    -4.82344     4.21670    -0.07632    -0.94811
  largest force 58.7 meV/Å
point 5
DAV:  14    -0.603854536733E+03   -0.59571E-06   -0.34313E-06  2240   0.269E-02
   1 F= -.60385454E+03 E0= -.60385454E+03  d E =-.558682E-22
  in kB      -2.49984    -2.01957    -3.14926     5.00965    -0.36243    -1.13885
  largest force 48.7 meV/Å
point 6
DAV:  14    -0.603840171101E+03   -0.71667E-06   -0.14325E-06  2160   0.189E-02
   1 F= -.60384017E+03 E0= -.60384017E+03  d E =-.390930E-24
  in kB      -1.89796    -1.89792    -3.51650     5.17994    -0.16552    -1.32739
  largest force 141.7 meV/Å
point 7
DAV:  14    -0.603856211533E+03   -0.25117E-07   -0.14957E-06  2160   0.169E-02
   1 F= -.60385621E+03 E0= -.60385621E+03  d E =-.158031E-21
  in kB      -2.34410    -1.75356    -3.56547     4.95300    -0.46715    -1.30985
  largest force 11.5 meV/Å
point 8
DAV:  14    -0.603856582379E+03   -0.26514E-07   -0.20249E-06  2016   0.205E-02
   1 F= -.60385658E+03 E0= -.60385658E+03  d E =-.306240E-21
  in kB      -2.72463    -1.88582    -3.59107     4.80823    -0.43394    -1.25858
  largest force 21.5 meV/Å
point 9
DAV:  14    -0.603856037333E+03    0.62411E-06   -0.15899E-06  2040   0.177E-02
   1 F= -.60385604E+03 E0= -.60385604E+03  d E =-.852070E-23
  in kB      -3.08441    -2.21140    -3.67384     4.81527    -0.42689    -1.19436
  largest force 16.9 meV/Å
point 10
DAV:  14    -0.603856867528E+03   -0.12777E-06   -0.13294E-06  2040   0.202E-02
   1 F= -.60385687E+03 E0= -.60385687E+03  d E =-.108243E-20
  in kB      -2.77542    -1.98040    -3.60976     4.84765    -0.42143    -1.25229
  largest force 10.4 meV/Å
point 11
DAV:  14    -0.603856730489E+03   -0.15277E-06   -0.15098E-06  1872   0.189E-02
   1 F= -.60385673E+03 E0= -.60385673E+03  d E =-.305970E-18
  in kB      -2.78974    -2.06122    -3.62483     4.89569    -0.41507    -1.20416
  largest force 28.0 meV/Å
point 12
DAV:  14    -0.603856956746E+03   -0.17856E-06   -0.18423E-06  1824   0.176E-02
   1 F= -.60385696E+03 E0= -.60385696E+03  d E =-.924292E-19
  in kB      -2.67421    -1.93024    -3.68704     4.86271    -0.42595    -1.27814
  largest force 16.1 meV/Å
point 13
DAV:  14    -0.603856444324E+03   -0.97600E-07   -0.87338E-07  1968   0.151E-02
   1 F= -.60385644E+03 E0= -.60385644E+03  d E =-.135576E-17
  in kB      -2.79291    -2.04864    -3.30068     4.80735    -0.47489    -1.04715
  largest force 33.7 meV/Å
point 14
DAV:  14    -0.603856961423E+03   -0.12456E-06   -0.94084E-07  1872   0.140E-02
   1 F= -.60385696E+03 E0= -.60385696E+03  d E =-.438721E-18
  in kB      -2.77287    -2.01148    -3.55915     4.85756    -0.42973    -1.17939
  largest force 7.4 meV/Å
point 15
DAV:  14    -0.603856932787E+03   -0.68932E-07   -0.10539E-06  1800   0.122E-02
   1 F= -.60385693E+03 E0= -.60385693E+03  d E =-.405148E-18
  in kB      -2.81680    -1.94712    -3.60904     4.84449    -0.41034    -1.16253
  largest force 9.3 meV/Å
point 16
DAV:  14    -0.603856973562E+03   -0.10691E-06   -0.94046E-07  1728   0.170E-02
   1 F= -.60385697E+03 E0= -.60385697E+03  d E =-.174492E-17
  in kB      -2.71503    -1.96777    -3.64856     4.86557    -0.42276    -1.20815
  largest force 7.9 meV/Å
point 17
DAV:  14    -0.603856932452E+03   -0.12798E-06   -0.89836E-07  1776   0.163E-02
   1 F= -.60385693E+03 E0= -.60385693E+03  d E =-.239791E-17
  in kB      -2.74288    -2.01054    -3.55345     4.87345    -0.43739    -1.20831
  largest force 6.7 meV/Å
point 18
DAV:  14    -0.603856973273E+03   -0.53922E-07   -0.66853E-07  1728   0.127E-02
   1 F= -.60385697E+03 E0= -.60385697E+03  d E =-.202136E-17
  in kB      -2.76689    -1.99077    -3.56948     4.87282    -0.42912    -1.17447
  largest force 3.7 meV/Å
point 19
DAV:  14    -0.603856973582E+03   -0.11569E-07   -0.11220E-07  1584   0.563E-03
   1 F= -.60385697E+03 E0= -.60385697E+03  d E =-.256291E-17
  in kB      -2.76766    -1.99003    -3.57002     4.87098    -0.42867    -1.17493
  largest force 4.1 meV/Å
```

The last point's cell, positions and forces are:

```
  volume of cell :      793.65
      direct lattice vectors                 reciprocal lattice vectors
     4.978598700 -0.035555800  0.002369000     0.200935907  0.011482001  0.012244228
    -0.470246400  8.228445100  0.000847400     0.000862790  0.121577764  0.011528024
    -1.076395500 -1.830019900 19.380462300    -0.000024599 -0.000006719  0.051596356

 POSITION                                       TOTAL-FORCE (eV/Angst)
 -----------------------------------------------------------------------------------
     -0.95515      5.29987     11.62106        -0.000881     -0.000004     -0.000595
      1.91099      1.71406      8.61810         0.000383     -0.000598     -0.000635
      0.73814      7.43886      8.19783        -0.000010     -0.001496     -0.000322
      1.91149      1.32475     12.25189        -0.000408      0.000463      0.000439
      0.23645      0.56886     10.26681         0.000950     -0.001121      0.001672
      3.27382      5.78263      9.16437        -0.001148      0.000588     -0.000456
      4.40133      1.06052      7.81933        -0.000094      0.000167      0.000126
      1.54101      4.62773     10.77327        -0.001315      0.002084      0.000247
      2.20919      7.13212     11.16775         0.000157      0.000758      0.000538
      1.63352      5.21438      7.14462        -0.000844     -0.000161     -0.000572
      4.13528      5.90370      6.70294        -0.001027     -0.000473      0.000374
     -0.47971      0.42897     12.77676         0.000277     -0.000079     -0.000397
     -0.15314      2.81049     11.58832         0.000852      0.000093     -0.001805
      3.58303      3.55638      7.80849        -0.001267      0.001075      0.000053
      2.60639      1.78782      6.06369         0.001512     -0.000609     -0.001445
      0.87452      4.57685     13.33202        -0.000746     -0.000482     -0.000569
      2.38571     -0.97682     14.04552         0.000056     -0.000101      0.000253
      1.09291      7.31707      5.55254        -0.001236      0.000585     -0.000633
     -0.22488      2.28272      2.07063         0.000981      0.000228      0.000092
      1.22557      4.97254     18.47590         0.000608     -0.000833      0.001014
      0.61108      2.32150     17.81695        -0.000542      0.000169      0.000128
      1.87801      6.21556      2.62094         0.000046      0.000314     -0.000579
      0.30161      5.41983      0.59581        -0.000073      0.000023      0.000230
      3.12622      0.90988     18.71085        -0.000203      0.001366     -0.001261
      3.60198      4.24123     17.33322         0.000309      0.000445      0.000219
      2.27136      1.35553      0.78354        -0.000419      0.000694     -0.000004
      2.71860      4.05697      1.48113         0.000352      0.000708     -0.000401
      1.45875      0.15172     16.73016        -0.000263     -0.000290      0.000118
     -1.00976      0.85377     16.27625        -0.000706      0.000714     -0.000645
      4.36049      5.47648      3.02743        -0.000046      0.000472     -0.000396
     -0.09588      7.76639      1.72320         0.000051      0.000462     -0.000184
      3.36057     -1.46238     17.53939        -0.000002     -0.000082     -0.000267
      1.66466      5.04285     15.85070        -0.001458      0.000162      0.001081
      1.75307      1.27665      3.62894         0.002075     -0.000635      0.000488
      2.46168      4.07784      4.16991         0.001282      0.000443      0.000350
      0.90130      2.27112     15.14559        -0.000381     -0.000130      0.000200
      0.67326      6.51335      6.85384         0.000202     -0.000428      0.000753
      0.33416      4.33313     11.82101         0.000315     -0.000251     -0.000167
      3.12113      2.02738      7.58342        -0.000231      0.000154      0.001453
      0.37957      1.29255     11.70453        -0.000192      0.000177     -0.000144
      3.14900      5.10461      7.70592         0.000193      0.000350      0.000495
      0.69547      0.64321      8.72530         0.000209      0.000363      0.000300
      2.76268      5.69796     10.68612         0.000225      0.000098      0.000136
      0.49544      1.45077     16.43739        -0.000098     -0.000053     -0.000149
      2.84668      4.90704      2.87895        -0.000011      0.000272     -0.000500
      2.33275      5.26406     17.31286        -0.000078      0.000262     -0.000884
      0.38182      6.24345      1.99110        -0.000264      0.000093     -0.000479
      2.96764      0.08802     17.31732         0.000415     -0.000478     -0.000618
      2.83615     -0.13868     12.63054        -0.000215     -0.000250      0.000084
      1.07243      1.10016      2.03509         0.002111     -0.002381     -0.000470
     -0.07316      3.79891     18.40374        -0.001027      0.000647     -0.001846
      3.49099      2.61429      0.90646         0.002533     -0.002722      0.001242
      2.39285      3.45813     14.44608         0.000739      0.000026     -0.000078
      1.03705      2.88692      4.98052        -0.000768      0.001046      0.002081
      3.16253      0.06781      4.76564        -0.001203     -0.002351      0.003141
      0.25607      6.23722     14.68195         0.000322      0.000511     -0.000808
 -----------------------------------------------------------------------------------
    total drift:                                0.042727      0.026964     -0.014212
```

### From the stresses to their changes

With a finite basis, VASP's normal stresses carry an offset, which its energies don't, and which falls as one over the volume. It can be read from any strain that changes the volume, provided that both its cells settled and stayed in the same state. Between the two signs, Simpson's rule gives the work per volume as (σ₊ + 4σ₀ + σ₋)·ε/3, and the excess of that over the rise in energy per volume, divided by the change in relative volume, is the offset.

| strain | work (MPa) | rise in energy (MPa) | change in relative volume | offset (GPa) |
| --- | --- | --- | --- | --- |
| 1 | 4.22 | 0.46 | 0.020 | 0.188 |
| 2 | 4.07 | 0.01 | 0.020 | 0.203 |
| 3 | 4.16 | 0.41 | 0.020 | 0.188 |

Their median, 0.188 GPa, times the unstrained volume over the cell's own, is taken off every normal stress from here on. The values span 0.016 GPa. That leaves the unstrained cell with a stress of 0.015 0.018 0.014 0.002 0.000 -0.001 GPa.

Strain 1. Less the offset, the relaxed stress is 0.883 0.204 0.155 -0.122 -0.017 -0.031 GPa, and the opposite strain's -0.805 -0.176 -0.102 0.108 0.020 0.014. Half their difference is 0.844 0.190 0.129 -0.115 -0.019 -0.022 GPa. From the first points, with the atoms clamped, it is 3.082 1.040 0.816 -0.361 0.138 0.142 GPa. The atoms relaxed away from where the strain put them. Taking half the difference between the two signs, the root mean square and the largest shift of each element are, in mÅ: O 26.8 and 38.5; Si 11.9 and 17.2; Ge 15.5 and 21.3; Sn 30.9 and 33.0.

Strain 2. Less the offset, the relaxed stress is 0.210 0.621 0.128 -0.044 -0.045 -0.014 GPa, and the opposite strain's -0.172 -0.602 -0.052 0.007 0.067 -0.009. Half their difference is 0.191 0.611 0.090 -0.026 -0.056 -0.002 GPa. From the first points, with the atoms clamped, it is 1.055 3.110 0.750 0.167 -0.083 -0.198 GPa. The atoms relaxed away from where the strain put them. Taking half the difference between the two signs, the root mean square and the largest shift of each element are, in mÅ: O 36.3 and 77.9; Si 23.5 and 37.4; Ge 31.3 and 37.4; Sn 16.0 and 18.6.

Strain 3. Less the offset, the relaxed stress is 0.160 0.087 0.467 -0.021 -0.012 -0.098 GPa, and the opposite strain's -0.090 -0.078 -0.403 -0.025 0.042 0.086. Half their difference is 0.125 0.083 0.435 0.002 -0.027 -0.092 GPa. From the first points, with the atoms clamped, it is 0.814 0.731 3.294 0.134 -0.202 0.138 GPa. The atoms relaxed away from where the strain put them. Taking half the difference between the two signs, the root mean square and the largest shift of each element are, in mÅ: O 32.4 and 68.3; Si 22.8 and 32.6; Ge 27.9 and 32.0; Sn 22.7 and 31.0.

Strain 4. Less the offset, the relaxed stress is -0.118 -0.048 0.050 0.405 0.064 -0.071 GPa, and the opposite strain's 0.201 0.059 0.026 -0.461 -0.044 0.048. Half their difference is -0.160 -0.054 0.012 0.433 0.054 -0.059 GPa. From the first points, with the atoms clamped, it is -0.541 0.251 0.201 1.472 0.269 -0.135 GPa. The atoms relaxed away from where the strain put them. Taking half the difference between the two signs, the root mean square and the largest shift of each element are, in mÅ: O 24.3 and 45.2; Si 16.5 and 24.8; Ge 24.3 and 28.7; Sn 15.7 and 19.0.

Strain 5. Less the offset, the relaxed stress is 0.003 -0.062 -0.022 0.043 0.362 -0.126 GPa, and the opposite strain's 0.067 0.112 0.094 -0.072 -0.362 0.114. Half their difference is -0.032 -0.087 -0.058 0.058 0.362 -0.120 GPa. From the first points, with the atoms clamped, it is 0.191 -0.140 -0.318 0.270 1.612 -0.540 GPa. The atoms relaxed away from where the strain put them. Taking half the difference between the two signs, the root mean square and the largest shift of each element are, in mÅ: O 21.9 and 39.9; Si 15.3 and 22.4; Ge 16.9 and 20.9; Sn 31.4 and 34.0.

Strain 6. Less the offset, the relaxed stress is 0.002 0.013 -0.083 -0.086 -0.115 0.468 GPa, and the opposite strain's 0.088 0.011 0.169 0.043 0.117 -0.487. Half their difference is -0.043 0.001 -0.126 -0.064 -0.116 0.478 GPa. From the first points, with the atoms clamped, it is 0.217 -0.293 0.209 -0.135 -0.540 1.927 GPa. The atoms relaxed away from where the strain put them. Taking half the difference between the two signs, the root mean square and the largest shift of each element are, in mÅ: O 36.3 and 53.7; Si 27.4 and 34.4; Ge 23.5 and 27.2; Sn 30.7 and 35.6.

### Checks

The energies give a second estimate of each strain's stiffness, ε·Cε/|ε|², which owes nothing to the stresses. It can be much noisier, since the number of plane waves changes in steps with the cell, and so is only a check against gross errors. The sag is the work done on a cell, by the trapezoid rule, less its rise in energy, as a mean over the two signs. It is near zero if the response is linear, and large if the atoms or electrons fell into another state.

| strain | stiffness from the stresses (GPa) | from the energies (GPa) | mean sag (meV/atom) | largest shift of an atom (mÅ) | largest stress that the fit misses (GPa) |
| --- | --- | --- | --- | --- | --- |
| 1 | 84.4 | 82.4 | 0.009 | 45.8 | 0.006 |
| 2 | 61.1 | 59.6 | 0.007 | 94.6 | 0.007 |
| 3 | 43.5 | 42.1 | 0.006 | 83.7 | 0.008 |
| 4 | 28.9 | 28.6 | 0.003 | 66.4 | 0.005 |
| 5 | 24.1 | 24.2 | -0.001 | 47.2 | 0.005 |
| 6 | 31.8 | 31.3 | 0.006 | 60.1 | 0.004 |

To test the k-mesh, strain 1's relaxed cells were calculated again on a 5×3×2 mesh, without relaxing further. Less the offset, the stress came out, in GPa, as:

```
strain 1          0.8831 0.2043 0.1551 -0.1220 -0.0174 -0.0308
strain 1 reversed -0.8021 -0.1716 -0.0987 0.1086 0.0199 0.0141
```

Divided by the strain's smallest component, 1%, the change in half their difference moves a constant by at most 0.20 GPa.

To test the strain's size, strain 6 was repeated at half of it.

For ε₆ = 0.75%, the points were:

```
point 1
DAV:  28    -0.603856970786E+03    0.54706E-06   -0.23731E-06  2080   0.259E-02
   1 F= -.60385697E+03 E0= -.60385697E+03  d E =-.149715E-19
  in kB      -3.30488    -0.80733    -3.40233    -9.64201     0.66098     2.69730
  largest force 221.8 meV/Å
point 2
DAV:  13    -0.603869241806E+03   -0.32865E-06   -0.14037E-06  2160   0.221E-02
   1 F= -.60386924E+03 E0= -.60386924E+03  d E =-.223888E-12
  in kB      -1.54687    -2.06075    -1.07805    -1.87137     0.31757     0.26242
  largest force 50.5 meV/Å
point 3
DAV:  12    -0.603868971962E+03   -0.79723E-06   -0.26752E-06  2304   0.217E-02
   1 F= -.60386897E+03 E0= -.60386897E+03  d E =-.130134E-14
  in kB      -2.26926    -2.53274    -1.46873    -1.91567     0.15632     0.46858
  largest force 49.6 meV/Å
point 4
DAV:  12    -0.603870315410E+03    0.23170E-06   -0.22421E-06  2208   0.179E-02
   1 F= -.60387032E+03 E0= -.60387032E+03  d E =-.198106E-12
  in kB      -1.80241    -2.00721    -1.21274    -2.40490     0.35984     0.59191
  largest force 7.6 meV/Å
point 5
DAV:  14    -0.603870522735E+03   -0.62035E-07   -0.13484E-06  2016   0.199E-02
   1 F= -.60387052E+03 E0= -.60387052E+03  d E =-.225963E-12
  in kB      -2.05108    -2.31026    -1.53022    -2.39744     0.36534     0.54162
  largest force 10.6 meV/Å
point 6
DAV:  14    -0.603867962659E+03   -0.72017E-07   -0.15871E-06  2208   0.152E-02
   1 F= -.60386796E+03 E0= -.60386796E+03  d E =-.765639E-13
  in kB      -2.59856    -3.04165    -2.21623    -2.21862     0.39866     0.52778
  largest force 38.0 meV/Å
point 7
DAV:  14    -0.603870379617E+03   -0.44514E-07   -0.10455E-06  2136   0.188E-02
   1 F= -.60387038E+03 E0= -.60387038E+03  d E =-.626762E-11
  in kB      -2.14681    -2.34397    -1.58017    -2.31277     0.36279     0.58521
  largest force 8.4 meV/Å
point 8
DAV:  14    -0.603870536387E+03   -0.10155E-06   -0.10472E-06  1800   0.139E-02
   1 F= -.60387054E+03 E0= -.60387054E+03  d E =-.129957E-29
  in kB      -2.11335    -2.28021    -1.55818    -2.34428     0.35984     0.60468
  largest force 6.1 meV/Å
point 9
DAV:  14    -0.603870455623E+03   -0.22051E-06   -0.20257E-06  1744   0.184E-02
   1 F= -.60387046E+03 E0= -.60387046E+03  d E =-.771298E-28
  in kB      -2.08033    -2.33977    -1.63359    -2.32999     0.37748     0.56559
  largest force 21.7 meV/Å
point 10
DAV:  14    -0.603870471176E+03   -0.10031E-06   -0.18615E-06  1800   0.184E-02
   1 F= -.60387047E+03 E0= -.60387047E+03  d E =-.129923E-25
  in kB      -2.08274    -2.29200    -1.49774    -2.30287     0.36855     0.60552
  largest force 12.8 meV/Å
point 11
DAV:  14    -0.603870506766E+03   -0.81694E-07   -0.86341E-07  1824   0.109E-02
   1 F= -.60387051E+03 E0= -.60387051E+03  d E =-.230194E-24
  in kB      -2.13905    -2.17601    -1.57276    -2.34665     0.40427     0.57601
  largest force 10.0 meV/Å
point 12
DAV:  14    -0.603870567965E+03   -0.86533E-07   -0.67373E-07  1752   0.135E-02
   1 F= -.60387057E+03 E0= -.60387057E+03  d E =-.178346E-23
  in kB      -2.10924    -2.23256    -1.71151    -2.35860     0.40698     0.53769
  largest force 10.4 meV/Å
point 13
DAV:  14    -0.603870642502E+03   -0.12520E-06   -0.14150E-06  1872   0.143E-02
   1 F= -.60387064E+03 E0= -.60387064E+03  d E =-.200784E-23
  in kB      -2.17523    -2.16274    -1.80538    -2.30573     0.42178     0.55960
  largest force 12.1 meV/Å
point 14
DAV:  14    -0.603870663085E+03   -0.11890E-06   -0.16047E-06  1776   0.160E-02
   1 F= -.60387066E+03 E0= -.60387066E+03  d E =-.724356E-23
  in kB      -2.11919    -2.09299    -1.73475    -2.30347     0.42432     0.51910
  largest force 9.7 meV/Å
point 15
DAV:  14    -0.603870769693E+03   -0.89378E-07   -0.12096E-06  1800   0.141E-02
   1 F= -.60387077E+03 E0= -.60387077E+03  d E =-.265561E-22
  in kB      -2.06219    -2.01634    -1.79358    -2.27675     0.46358     0.48024
  largest force 8.4 meV/Å
point 16
DAV:  14    -0.603870698639E+03   -0.12544E-06   -0.12502E-06  1752   0.172E-02
   1 F= -.60387070E+03 E0= -.60387070E+03  d E =-.236898E-22
  in kB      -2.22169    -1.99428    -1.79365    -2.26166     0.48608     0.48750
  largest force 8.2 meV/Å
point 17
DAV:  14    -0.603870795983E+03   -0.10921E-06   -0.12064E-06  1680   0.182E-02
   1 F= -.60387080E+03 E0= -.60387080E+03  d E =-.259231E-22
  in kB      -2.16573    -1.99157    -1.78271    -2.26348     0.48213     0.48629
  largest force 8.3 meV/Å
point 18
DAV:  14    -0.603870747967E+03   -0.16084E-06   -0.16110E-06  1752   0.210E-02
   1 F= -.60387075E+03 E0= -.60387075E+03  d E =-.694987E-22
  in kB      -2.06680    -1.96988    -1.79180    -2.26350     0.48592     0.45497
  largest force 11.5 meV/Å
point 19
DAV:  14    -0.603870698967E+03   -0.70075E-07   -0.12284E-06  1728   0.161E-02
   1 F= -.60387070E+03 E0= -.60387070E+03  d E =-.384332E-22
  in kB      -2.21813    -1.99298    -1.79138    -2.26252     0.48576     0.48631
  largest force 12.0 meV/Å
point 20
DAV:  14    -0.603870699388E+03   -0.17848E-07   -0.14228E-07  1584   0.573E-03
   1 F= -.60387070E+03 E0= -.60387070E+03  d E =-.395104E-22
  in kB      -2.22403    -1.99463    -1.79559    -2.26319     0.48644     0.48717
  largest force 6.4 meV/Å
```

For ε₆ = −0.75%, the points were:

```
point 1
DAV:  29    -0.603857084207E+03   -0.22302E-06   -0.45310E-06  2168   0.270E-02
   1 F= -.60385708E+03 E0= -.60385708E+03  d E =-.538914E-24
  in kB      -0.30359    -2.90201    -0.32527     9.63700    -0.69827    -2.71786
  largest force 223.8 meV/Å
point 2
DAV:  11    -0.603862726294E+03    0.19091E-05   -0.12758E-05  3064   0.272E-02
   1 F= -.60386273E+03 E0= -.60386273E+03  d E =-.886621E-29
  in kB      -5.30604    -2.75687    -4.86003     1.04225     0.97662    -0.47425
  largest force 153.0 meV/Å
point 3
DAV:  12    -0.603856690558E+03    0.20783E-05   -0.61054E-06  2592   0.302E-02
   1 F= -.60385669E+03 E0= -.60385669E+03  d E =-.123187E-30
  in kB      -1.18311    -1.63975    -3.54652    -0.97200    -0.96248     0.71714
  largest force 160.7 meV/Å
point 4
DAV:  10    -0.603869389458E+03    0.19877E-06   -0.23903E-05  3528   0.425E-02
   1 F= -.60386939E+03 E0= -.60386939E+03  d E =-.537505E-22
  in kB      -3.19330    -2.06929    -3.48261     2.12891     0.03813    -0.61324
  largest force 37.9 meV/Å
point 5
DAV:  14    -0.603868965585E+03   -0.15782E-07   -0.19789E-06  2136   0.271E-02
   1 F= -.60386897E+03 E0= -.60386897E+03  d E =-.130329E-17
  in kB      -1.61801    -2.47684    -2.48565     2.82079    -0.57938    -0.68307
  largest force 52.1 meV/Å
point 6
DAV:  14    -0.603870442721E+03   -0.56818E-07   -0.85375E-07  2016   0.181E-02
   1 F= -.60387044E+03 E0= -.60387044E+03  d E =-.378846E-22
  in kB      -2.50147    -2.07420    -3.05838     2.29517    -0.19584    -0.55958
  largest force 5.2 meV/Å
point 7
DAV:  14    -0.603870486609E+03   -0.21738E-06   -0.17165E-06  1800   0.206E-02
   1 F= -.60387049E+03 E0= -.60387049E+03  d E =-.344644E-20
  in kB      -2.38423    -2.11696    -2.83744     2.55822    -0.17848    -0.61507
  largest force 11.2 meV/Å
point 8
DAV:  14    -0.603870496924E+03   -0.11508E-06   -0.10405E-06  1728   0.148E-02
   1 F= -.60387050E+03 E0= -.60387050E+03  d E =-.318030E-19
  in kB      -2.42989    -2.05791    -2.96296     2.53073    -0.18718    -0.67905
  largest force 5.7 meV/Å
point 9
DAV:  14    -0.603870505780E+03   -0.50648E-07   -0.88823E-07  1752   0.139E-02
   1 F= -.60387051E+03 E0= -.60387051E+03  d E =-.286511E-18
  in kB      -2.44530    -2.15226    -3.00199     2.37431    -0.22168    -0.57007
  largest force 6.7 meV/Å
point 10
DAV:  14    -0.603870535484E+03   -0.87181E-07   -0.89437E-07  1728   0.136E-02
   1 F= -.60387054E+03 E0= -.60387054E+03  d E =-.153357E-16
  in kB      -2.32865    -2.12782    -2.92838     2.40808    -0.22449    -0.60303
  largest force 10.1 meV/Å
point 11
DAV:  14    -0.603870509923E+03   -0.13015E-06   -0.14521E-06  1752   0.187E-02
   1 F= -.60387051E+03 E0= -.60387051E+03  d E =-.228630E-15
  in kB      -2.36789    -2.10020    -2.87278     2.56869    -0.22045    -0.65848
  largest force 11.4 meV/Å
point 12
DAV:  14    -0.603870467729E+03   -0.16739E-06   -0.15282E-06  1800   0.178E-02
   1 F= -.60387047E+03 E0= -.60387047E+03  d E =-.137852E-14
  in kB      -2.38793    -2.17155    -2.95433     2.40092    -0.24345    -0.58179
  largest force 8.8 meV/Å
point 13
DAV:  14    -0.603870512615E+03   -0.16412E-06   -0.19188E-06  1848   0.199E-02
   1 F= -.60387051E+03 E0= -.60387051E+03  d E =-.602028E-14
  in kB      -2.36739    -2.17110    -3.00681     2.33511    -0.24034    -0.57688
  largest force 9.1 meV/Å
point 14
DAV:  14    -0.603870521669E+03   -0.13140E-07   -0.16317E-06  1800   0.138E-02
   1 F= -.60387052E+03 E0= -.60387052E+03  d E =-.512212E-13
  in kB      -2.35184    -2.07421    -2.78797     2.52311    -0.20312    -0.62008
  largest force 6.3 meV/Å
point 15
DAV:  14    -0.603870522757E+03   -0.22505E-06   -0.22391E-06  1752   0.163E-02
   1 F= -.60387052E+03 E0= -.60387052E+03  d E =-.708528E-13
  in kB      -2.30879    -2.07197    -2.94829     2.42460    -0.23858    -0.64171
  largest force 13.8 meV/Å
point 16
DAV:  14    -0.603870519610E+03    0.43932E-07   -0.16374E-06  1848   0.188E-02
   1 F= -.60387052E+03 E0= -.60387052E+03  d E =-.110390E-12
  in kB      -2.33236    -2.17501    -2.90328     2.46649    -0.23993    -0.61246
  largest force 9.5 meV/Å
point 17
DAV:  14    -0.603870439129E+03   -0.52270E-07   -0.86107E-07  1872   0.149E-02
   1 F= -.60387044E+03 E0= -.60387044E+03  d E =-.247322E-12
  in kB      -2.46832    -2.00913    -2.73862     2.44319    -0.17765    -0.54068
  largest force 7.3 meV/Å
point 18
DAV:  14    -0.603870531600E+03   -0.99040E-07   -0.96733E-07  1776   0.141E-02
   1 F= -.60387053E+03 E0= -.60387053E+03  d E =-.407008E-12
  in kB      -2.30707    -1.98133    -2.90251     2.47836    -0.20298    -0.67352
  largest force 3.9 meV/Å
point 19
DAV:  14    -0.603870532155E+03   -0.17208E-07   -0.14610E-07  1584   0.566E-03
   1 F= -.60387053E+03 E0= -.60387053E+03  d E =-.507604E-12
  in kB      -2.31983    -1.99304    -2.91287     2.47865    -0.20342    -0.67334
  largest force 3.7 meV/Å
```

Less the offset, the relaxed stress is 0.034 0.011 -0.009 -0.049 -0.049 0.226 GPa, and the opposite strain's 0.044 0.011 0.103 0.020 0.067 -0.248. Half their difference is -0.005 0.000 -0.056 -0.034 -0.058 0.237 GPa. Doubled, that is -0.010 0.000 -0.112 -0.069 -0.116 0.474 GPa, against the whole strain's -0.043 0.001 -0.126 -0.064 -0.116 0.478. The difference has a part of 0.0156 GPa that is common to the three normal stresses, and at most 0.0182 GPa besides. The first is read as noise in the pressure, which any strain would have, and over a normal strain of 1% it is 1.56 GPa in a constant. The second holds noise as well as any curvature, and over the whole strain's smallest component, 1.5%, it is 1.21 GPa.

### The tensor

A least-squares fit of a tensor with the crystal's symmetry to all these stresses has 15 to spare. It leaves at most 0.80 GPa unexplained in a constant, and a standard deviation of 0.46 GPa. With the atoms relaxed it is, in GPa:

```
    84.4     19.0     12.7    -10.9     -2.0     -2.7
    19.0     61.1      8.7     -3.3     -5.7      0.0
    12.7      8.7     43.5      0.6     -3.5     -8.6
   -10.9     -3.3      0.6     28.9      3.7     -4.1
    -2.0     -5.7     -3.5      3.7     24.1     -7.9
    -2.7      0.0     -8.6     -4.1     -7.9     31.8
```

With the atoms clamped it is:

```
   308.2    104.7     81.5    -36.1     13.0     14.4
   104.7    311.0     74.0     16.7     -9.0    -19.6
    81.5     74.0    329.4     13.4    -20.9     13.9
   -36.1     16.7     13.4     98.1     18.0     -9.0
    13.0     -9.0    -20.9     18.0    107.5    -36.0
    14.4    -19.6     13.9     -9.0    -36.0    128.5
```

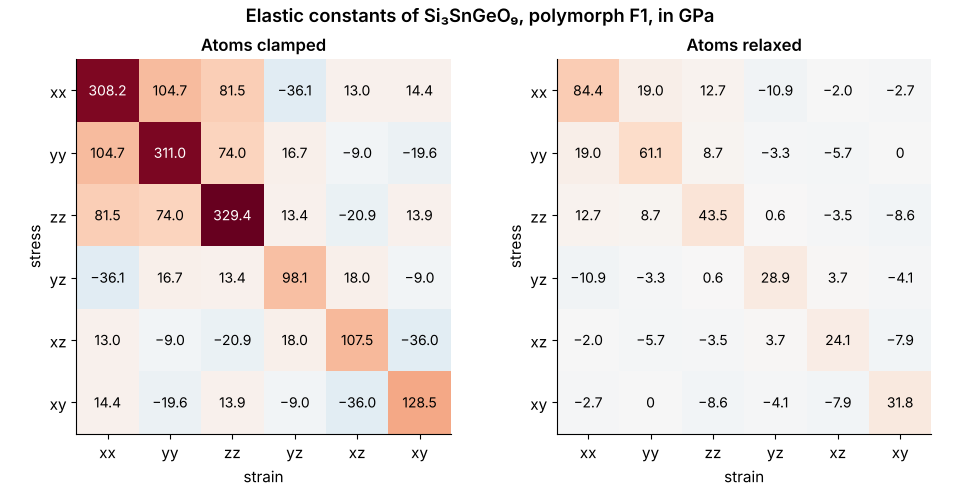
The elastic constants of polymorph F1 in GPa, with the atoms carried along by the strain (left) and after they relax (right). The atoms' own relaxation lowers the six diagonal constants by 71 to 87%.

The error bar of a constant is taken as the root of the summed squares of the fit's scatter, the change with the mesh and the change with the size of the strain, which is √(0.46² + 0.20² + 1.21²) = 1.31 GPa. A constant with an index of 1, 2 or 3 also has the noise in the pressure, which makes √(1.31² + 1.56²) = 2.04 GPa. It covers those alone, as far as the runs here test them. It leaves out the cutoff, the Fourier grids, the limit on forces, the stress left in the unstrained cell, the functional's error and the effect of temperature.

A crystal is mechanically stable if every strain costs energy, which needs all six eigenvalues to be positive in Kelvin's form, where each shear's row and column is multiplied by √2. They are 28.8, 42.6, 45.2, 56.1, 80.3 and 105.7 GPa. It is mechanically stable, since the tensor's least eigenvalue is 28.8 GPa, for a strain in the proportions ε₁ = −0.19, ε₃ = 1, ε₄ = −0.22, ε₅ = 1.2, ε₆ = 0.95. This tests uniform strains only. The atoms relax within each strained cell's own size and symmetry, so an unstable vibration need not show.

In 4 of the 15 cells, the unstrained one among them, the relaxation stopped above the limit on forces, at up to 9 meV/Å.

### A polycrystal's moduli

The compliance is the tensor's inverse. In 1/TPa it is:

```
   13.82    -3.63    -3.28     5.08    -0.70     0.76
   -3.63    18.17    -2.26     0.26     3.64     0.03
   -3.28    -2.26    26.52    -1.67     5.97     8.16
    5.08     0.26    -1.67    37.70    -4.32     3.79
   -0.70     3.64     5.97    -4.32    47.98    12.86
    0.76     0.03     8.16     3.79    12.86    37.36
```

Voigt's bound gives every grain the same strain. With A = C₁₁ + C₂₂ + C₃₃ = 189.0, B = C₁₂ + C₁₃ + C₂₃ = 40.4 and D = C₄₄ + C₅₅ + C₆₆ = 84.9 GPa, the bulk modulus is (A + 2B)/9 = 30.0 GPa and the shear modulus (A − B + 3D)/15 = 26.9 GPa. Reuss's bound gives every grain the same stress. The same sums of the compliance are A′ = 58.51, B′ = -9.17 and D′ = 123.04 per TPa, so the bulk modulus is 1/(A′ + 2B′) = 24.9 GPa and the shear modulus 15/(4A′ − 4B′ + 3D′) = 23.4 GPa.

Hill's means of the two bounds are K = 27.4 GPa and G = 25.2 GPa. Young's modulus is then 9KG/(3K + G) = 57.8 GPa, and Poisson's ratio (3K − 2G)/(6K + 2G) = 0.149. The universal index of anisotropy comes from the ratios of the bounds, as 5 × 26.882/23.443 + 29.971/24.900 − 6 = 0.94, where an isotropic solid has 0.

Pugh's ratio K/G is 1.09. The larger it is, the more easily the crystal shears for its resistance to compression.

### How it depends on direction

Written with four indices, C_ijkl is the entry of Voigt's matrix, and S_ijkl is that of the compliance above, halved for each of its two pairs of indices that is a shear. Along a unit vector n, Young's modulus is 1/(S_ijkl n_i n_j n_k n_l), and the linear compressibility, by which a pressure shortens that direction, is S_ijkk n_i n_j. The shear modulus and Poisson's ratio also depend on a second direction at right angles, so the table has their ranges. The squares of the three sound speeds are the eigenvalues of C_ijkl n_j n_l over the density. The directions are those of the conventional cell.

| direction | Young's modulus (GPa) | linear compressibility (1/TPa) | shear modulus (GPa) | Poisson's ratio | sound speeds (km/s) |
| --- | --- | --- | --- | --- | --- |
| [1 0 0] | 72.4 | 6.92 | 17.7 to 34.8 | 0.07 to 0.43 | 2.33, 3.23, 4.91 |
| [0 1 0] | 55.1 | 11.82 | 24.8 to 28.6 | 0.09 to 0.26 | 2.74, 3.11, 4.18 |
| [0 0 1] | 38.5 | 20.07 | 20.2 to 29.1 | -0.03 to 0.26 | 2.48, 3.03, 3.63 |
| [1 1 0] | 58.9 | 14.81 | 22.3 to 32.3 | -0.14 to 0.27 | 2.53, 2.94, 4.60 |
| [1 −1 0] | 61.6 | 6.56 | 20.1 to 29.8 | 0.17 to 0.43 | 2.47, 2.89, 4.64 |
| [1 0 1] | 35.6 | 21.58 | 24.2 to 25.4 | -0.08 to 0.31 | 2.70, 2.81, 3.51 |
| [1 0 −1] | 44.5 | 17.07 | 17.5 to 33.5 | 0.02 to 0.22 | 2.27, 3.12, 3.98 |
| [0 1 1] | 43.8 | 20.32 | 16.8 to 24.8 | -0.07 to 0.18 | 2.21, 2.73, 3.81 |
| [0 1 −1] | 42.4 | 17.50 | 22.0 to 29.8 | -0.06 to 0.31 | 2.50, 3.00, 4.04 |
| [1 1 1] | 38.3 | 22.68 | 20.6 to 23.2 | -0.11 to 0.24 | 2.45, 2.59, 3.64 |
| [1 1 −1] | 48.6 | 16.04 | 21.0 to 28.3 | -0.05 to 0.27 | 2.47, 2.81, 4.39 |
| [1 −1 1] | 40.8 | 17.95 | 21.0 to 30.7 | -0.07 to 0.34 | 2.44, 3.09, 3.91 |
| [1 −1 −1] | 49.0 | 16.66 | 15.6 to 28.1 | 0.02 to 0.17 | 2.17, 2.98, 3.94 |

Over all directions, given as Cartesian unit vectors, Young's modulus runs from 34.9 GPa along (0.35, 0.09, 0.93) to 87.7 GPa along (0.73, 0.56, -0.40), and the linear compressibility runs from 3.81 per TPa along (0.88, -0.43, -0.18) to 23.17 per TPa along (0.33, 0.29, 0.90). The shear modulus runs from 15.5 to 37.1 GPa, and Poisson's ratio from -0.26 to 0.54. For some directions of pull it widens sideways, with a negative Poisson's ratio.

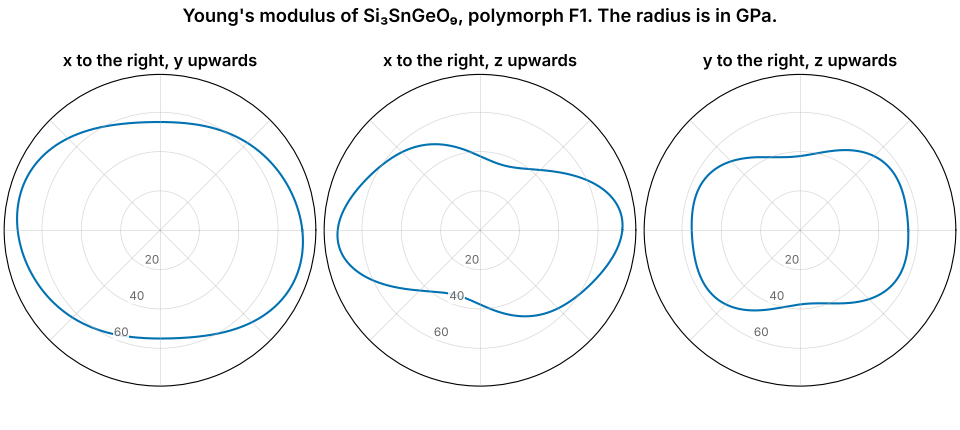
Young's modulus of polymorph F1 along each direction in the three Cartesian planes. An isotropic solid would give three equal circles. Over all directions, in these planes or not, it runs from 34.9 to 87.7 GPa.

### Sound and the Debye temperature

With the standard atomic masses, the cell's 1678.34 u in 793.69 Å³ make a density ρ of 3.511 g/cm³. In a polycrystal the longitudinal speed is √((K + 4G/3)/ρ) = 4.168 km/s and the transverse √(G/ρ) = 2.677 km/s. With these as v_l and v_t, Debye's mean speed is v = [(2/v_t³ + 1/v_l³)/3]^(−1/3) = 2.940 km/s. Averaging the single crystal's own 1/v³ over directions gives 2.903 km/s instead. With 56 atoms in the cell, Debye's wave number is k_D = (6π² N/V)^(1/3) = 1.6106 per Å, and the Debye temperature is ħ k_D v/k_B = 362 K. It governs the lattice's heat capacity at low temperatures, and ignores the optical branches.

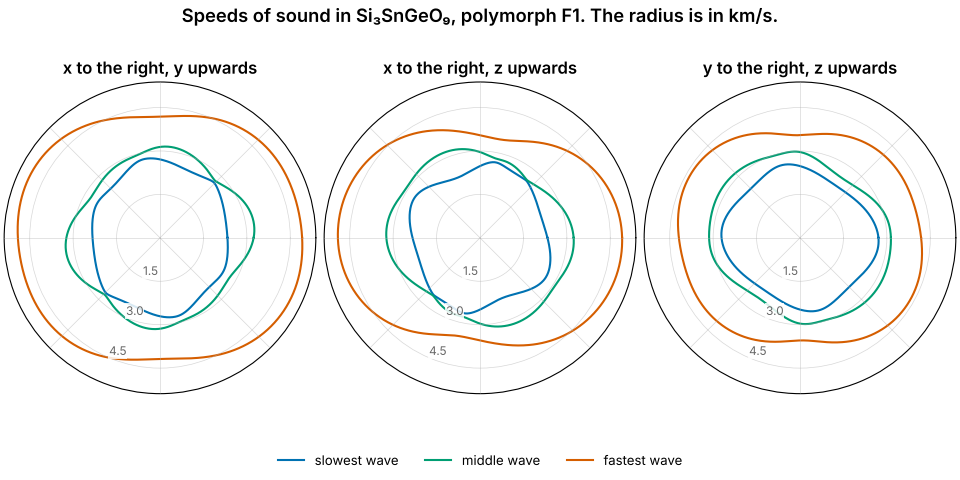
The phase speeds of the three sound waves of polymorph F1 along each direction in the three Cartesian planes. In these planes the slowest falls to 2.19 km/s, and the fastest reaches 4.98 km/s.

For error bars, the working above was repeated on 1,000 tensors. In each, every independent constant was shifted by a Gaussian draw with a standard deviation of 1.31 GPa. The noise in the pressure, 1.56 GPa, was drawn once for all the constants whose indices are both at most 3, and separately for each that has one such index. Half the range that holds the middle 68% of the results gives K = 27.4 ± 1.8 GPa, G = 25.2 ± 0.6 GPa, a Young's modulus of 57.8 ± 1.5 GPa, a Poisson's ratio of 0.149 ± 0.018, a longitudinal speed of 4.17 ± 0.07 km/s, a transverse speed of 2.68 ± 0.03 km/s and a Debye temperature of 362 ± 4 K. These leave out the uncertainty of Hill's mean itself, which the bounds put within ±2.5 GPa for K and ±1.7 GPa for G.

### Films

A film that is held to a substrate has an equal strain e in its plane and no stress on its faces. Its energy per volume is M e², where M is the plane's biaxial modulus, and its strain along the normal is proportional to e. The tensor gives these for the low-index planes:

| plane | biaxial modulus (GPa) | normal strain over e | energy at a misfit of 2% (meV/atom) |
| --- | --- | --- | --- |
| (1 0 0) | 54.1 | -0.32 | 1.9 |
| (0 1 0) | 68.2 | -0.40 | 2.4 |
| (0 0 1) | 82.6 | -0.48 | 2.9 |
| (1 1 0) | 71.0 | -0.29 | 2.5 |
| (1 0 1) | 60.8 | -0.27 | 2.2 |
| (1 0 −1) | 49.9 | -0.40 | 1.8 |
| (1 −1 0) | 49.0 | -0.42 | 1.7 |
| (0 1 1) | 81.3 | -0.20 | 2.9 |
| (0 1 −1) | 64.1 | -0.47 | 2.3 |
| (1 1 1) | 71.7 | -0.39 | 2.5 |
| (1 1 −1) | 71.1 | -0.19 | 2.5 |
| (1 −1 1) | 54.8 | -0.29 | 1.9 |
| (1 −1 −1) | 45.8 | -0.51 | 1.6 |

### How far to trust it

These are the constants of a perfect crystal at 0 K without vibrations. Warming usually softens a crystal, and pores soften a polycrystal much more. No error bar here covers the functional's own error. The cell has no centre of inversion, so a strain may polarise it. These constants are at zero electric field, and the sound speeds leave out the stiffening that such a polarisation would bring.

## Compression and biaxial strain of Si3SnGeO9, polymorph F1

The elastic constants hold for small strains. These calculations go further, to see how the crystal stiffens under pressure, which of its bonds give way, and what it would cost to hold it to a substrate. They also follow its gap.

This polymorph has several orderings, and the values are for one of them: F1-28, 56 atoms in P1, standing for 66% of the weight at 300 K.

### The set-up

The settings and the unstrained structure are those of the elastic constants: VASP with plane waves up to 600 eV and r²SCAN+rVV10, in a cell of 56 atoms with a 4×2×1 k-mesh. There is no spin polarisation or spin–orbit coupling. Normal stresses first have the finite basis's offset taken off, which the strained cells put at 0.188 GPa, with tension positive, times the unstrained volume over the cell's own. The unstrained cell keeps a stress of 0.015 0.018 0.014 0.002 0.000 -0.001 GPa, with tension positive and in the order xx, yy, zz, yz, xz, xy. All pressures, stresses and energies here are counted from the unstrained cell's. A gap is the least over the k-mesh and the two k-points at which an earlier k-mesh had its band edges, so an edge that moved elsewhere, or to another k-point that was equivalent before the strain, would be missed. The k-points are in the calculated cell's reciprocal vectors. A relaxation starts from a guess in the open learned potential PET-OMat, as far as that stays near the start, and DFT takes it to forces under 10 meV/Å, or 20 after eight points. One that doesn't get there may end by repeating its best geometry. For each point the listings have VASP's last cycle, its energy in eV and its stress, and then the largest force. The stress is in kbar, in the order xx, yy, zz, xy, yz, zx, and is positive in compression, so a tenth of the mean of the first three is a pressure in GPa. The unstrained cell's last point was:

```
DAV:  14    -0.603875004646E+03   -0.24789E-07   -0.19580E-07  1584   0.600E-03
   1 F= -.60387500E+03 E0= -.60387500E+03  d E =-.126483E-26
  in kB      -2.03242    -2.06618    -2.02295     0.00602    -0.02479    -0.00282
```

The levels, in eV, are:

```
on the mesh  k = 0.5000 0.5000 0.0000  highest filled 2.2896  lowest empty 6.4017
on the mesh  k = 0.0000 0.0000 0.0000  highest filled 2.0570  lowest empty 5.6260
at an edge   k = 0.4000 0.3333 0.5000  highest filled 2.2976  lowest empty 6.3813
at an edge   k = 0.0000 0.0000 0.0000  highest filled 2.0566  lowest empty 5.6258
```

The gap is 5.6258 − 2.2976 = 3.3282 eV.

### Under pressure

At each pressure the cell and the atoms relax to the least enthalpy, E + PV. The cell keeps its atoms and whatever symmetry it has, so a transition that needs a larger or less symmetric one would not show. Space groups are those found within 0.01 Å.

At a target of 1.50 GPa the points were:

```
point 1
DAV:  28    -0.603614562757E+03    0.17094E-05   -0.19227E-06  2016   0.248E-02
   1 F= -.60361456E+03 E0= -.60361456E+03  d E =-.165891E-21
  in kB       9.08915     9.83504     8.72595     0.14764     0.08986    -0.08545
  largest force 201.8 meV/Å
point 2
DAV:  13    -0.603668212347E+03   -0.20094E-05   -0.15026E-05  3336   0.337E-02
   1 F= -.60366821E+03 E0= -.60366821E+03  d E =-.529313E-31
  in kB      10.92152    10.92707    11.58042     0.28423    -0.22314     0.03494
  largest force 123.8 meV/Å
point 3
DAV:  13    -0.603692247182E+03    0.10075E-05   -0.14933E-06  2328   0.285E-02
   1 F= -.60369225E+03 E0= -.60369225E+03  d E =-.101990E-11
  in kB       9.89170     9.92171    11.35814     0.11986     0.07971     0.20001
  largest force 205.2 meV/Å
point 4
DAV:  13    -0.603698838818E+03    0.56342E-06   -0.94033E-07  2320   0.347E-02
   1 F= -.60369884E+03 E0= -.60369884E+03  d E =-.206377E-12
  in kB      14.04935    13.18624    13.15029    -0.16550     0.15820     0.19053
  largest force 144.7 meV/Å
point 5
DAV:  13    -0.603701823139E+03    0.31432E-08   -0.86546E-07  2184   0.153E-02
   1 F= -.60370182E+03 E0= -.60370182E+03  d E =-.133521E-10
  in kB      13.51755    13.13540    13.90900    -0.34821     0.00697     0.04296
  largest force 102.3 meV/Å
point 6
DAV:  12    -0.603704402854E+03   -0.65411E-08   -0.28129E-06  2288   0.210E-02
   1 F= -.60370440E+03 E0= -.60370440E+03  d E =-.676975E-32
  in kB      12.77936    13.04852    12.98766     0.17519     0.05235    -0.08327
  largest force 49.3 meV/Å
point 7
DAV:  12    -0.603708578144E+03   -0.33718E-06   -0.17664E-06  2192   0.152E-02
   1 F= -.60370858E+03 E0= -.60370858E+03  d E =-.112912E-30
  in kB      12.50413    12.57237    12.75548     0.01324    -0.02287    -0.02165
  largest force 41.5 meV/Å
point 8
DAV:  11    -0.603709889914E+03    0.29123E-06   -0.66580E-06  2448   0.230E-02
   1 F= -.60370989E+03 E0= -.60370989E+03  d E =-.641853E-30
  in kB      12.95600    12.89991    12.95127    -0.04153    -0.01397    -0.00292
  largest force 21.9 meV/Å
point 9
DAV:   8    -0.603708169753E+03    0.24813E-05   -0.19058E-06  2280   0.176E-02
   1 F= -.60370817E+03 E0= -.60370817E+03  d E =-.884374E-30
  in kB      12.97511    12.97442    13.04939    -0.01275    -0.00840    -0.00058
  largest force 13.5 meV/Å
```

The last point's cell, positions and forces are:

```
  volume of cell :      754.82
      direct lattice vectors                 reciprocal lattice vectors
     4.931559404 -0.026204584 -0.029544892     0.202918985  0.011309114  0.013900195
    -0.451209701  8.101620540 -0.004542111     0.000727706  0.123479323  0.011947919
    -1.193564604 -1.822384923 18.906675283     0.000317270  0.000047337  0.052915964

 POSITION                                       TOTAL-FORCE (eV/Angst)
 -----------------------------------------------------------------------------------
     -1.04238      5.25751     11.33261         0.005064     -0.001725      0.002605
      1.91270      1.60622      8.50196        -0.003096     -0.000807     -0.006254
      0.74564      7.22329      7.97879        -0.001228      0.004583      0.002102
      1.80979      1.37705     11.98432         0.000155      0.000330     -0.000826
      0.15756      0.45097     10.05126         0.002895     -0.001598     -0.007633
      3.20791      5.79593      8.84796         0.004709      0.003192     -0.012269
     -0.55770      1.01592      7.59506        -0.006439     -0.000162      0.003407
      1.42544      4.60376     10.37449         0.000422     -0.004697     -0.004220
      2.53977     -1.00732     10.86214        -0.005525      0.008753      0.002473
      1.59837      5.02227      6.87866        -0.001809     -0.000339      0.000282
      4.08010      5.75503      6.39996        -0.000040     -0.001827      0.000121
     -0.55949      0.46233     12.55035         0.001386     -0.000382      0.000585
     -0.26798      2.77420     11.19072        -0.000175     -0.002652     -0.000754
      3.57548      3.47503      7.69773        -0.001280     -0.007559      0.003347
      2.50998      1.77074      5.93485         0.001084      0.001212      0.003678
      0.83014      4.48762     12.94467         0.001766      0.000807     -0.001015
      2.25080     -0.97683     13.73649        -0.000057      0.000012      0.003183
      1.10527      7.18022      5.33573         0.002819     -0.001783      0.001073
      4.63087      2.27682      2.02439        -0.002683      0.001404      0.004101
      1.14433      4.82796     18.09714        -0.002004      0.001731      0.002694
      0.53906      2.18927     17.39768         0.002295     -0.003847      0.002246
      1.83989      6.23468      2.57527         0.000651      0.001206      0.000159
      0.26177      5.29361      0.62224        -0.004082     -0.000065      0.004686
      3.00968      0.92502     18.19923         0.000719      0.001856     -0.000033
      3.48949      4.09351     16.86410        -0.000273      0.001233     -0.004866
      2.16785      1.42151      0.65054        -0.001044     -0.003554     -0.003781
      2.64884      4.10184      1.40840        -0.000300      0.004537     -0.000864
      1.33987      0.03795     16.28252        -0.000864     -0.001699     -0.000220
     -1.10065      0.78307     15.80840        -0.000948      0.000601     -0.000565
      4.29598      5.46197      3.01211        -0.000225      0.000491      0.000524
     -0.16784      7.68817      1.60467        -0.002274      0.000123      0.000064
      3.27791     -1.49164     17.14875         0.001438      0.000257      0.000924
      1.52634      4.92067     15.47139        -0.000357     -0.001310     -0.000535
      1.73056      1.29666      3.49610        -0.002627      0.000328      0.001969
      2.36860      4.05799      4.09562        -0.000537     -0.000139     -0.000720
      0.84366      2.19452     14.72703         0.001325      0.001713     -0.002893
      0.66482      6.34738      6.60422         0.000075     -0.000230     -0.002369
      0.24964      4.28298     11.44903         0.000046     -0.000039      0.002819
      3.08241      1.96062      7.43461         0.001401      0.000426      0.002627
      0.28258      1.27949     11.43102         0.000547     -0.000015      0.001720
      3.11382      4.99732      7.45129        -0.000385      0.001206     -0.001925
      0.68425      0.54304      8.53348         0.001975      0.003193      0.001039
      2.64832      5.67705     10.34874         0.000259     -0.006602      0.003935
      0.40861      1.36074     15.99326        -0.000499     -0.001395     -0.000255
      2.78154      4.90488      2.83299        -0.000014      0.000734     -0.000504
      2.22804      5.12370     16.91353        -0.000395      0.000472     -0.000466
      0.33564      6.19573      1.96648         0.000638     -0.000804      0.001032
      2.85728      0.03576     16.84877        -0.000043      0.001116     -0.000739
      2.71616     -0.10384     12.35563        -0.000817      0.000304      0.002877
      1.00418      1.13785      1.92761         0.002392     -0.002664      0.002096
     -0.15617      3.65622     17.99024         0.004100      0.001239     -0.002786
      3.40408      2.65735      0.82617         0.001351      0.002261      0.001292
      2.34535      3.38414     14.04912         0.001332     -0.000322     -0.000311
      0.93435      2.85502      4.87558         0.000425      0.000624     -0.003285
      3.15230      0.10538      4.60035        -0.000323      0.000050     -0.000537
      0.12538      6.09648     14.31681        -0.000922      0.000218      0.000965
 -----------------------------------------------------------------------------------
    total drift:                                0.000881     -0.021076     -0.018160
```

The levels, in eV, are:

```
on the mesh  k = 0.2500 0.5000 0.0000  highest filled 2.7342  lowest empty 6.8431
on the mesh  k = 0.0000 0.0000 0.0000  highest filled 2.6198  lowest empty 6.1417
at an edge   k = 0.4000 0.3333 0.5000  highest filled 2.7632  lowest empty 6.9865
at an edge   k = 0.0000 0.0000 0.0000  highest filled 2.6192  lowest empty 6.1416
```

The gap is 6.1416 − 2.7632 = 3.3784 eV.

At a target of 4.00 GPa the points were:

```
point 1
DAV:  13    -0.602946448852E+03    0.44010E-06   -0.22828E-06  2352   0.221E-02
   1 F= -.60294645E+03 E0= -.60294645E+03  d E =-.853306E-22
  in kB      28.88180    29.74545    28.40859    -0.05697     0.26213    -0.03780
  largest force 231.4 meV/Å
point 2
DAV:  16    -0.602967736210E+03    0.23723E-05   -0.32076E-06  2296   0.204E-02
   1 F= -.60296774E+03 E0= -.60296774E+03  d E =-.114112E-12
  in kB      34.69930    34.46187    35.71975     0.45453    -0.36876     0.32404
  largest force 152.0 meV/Å
point 3
DAV:  16    -0.602985971883E+03   -0.29158E-06   -0.10608E-06  2184   0.142E-02
   1 F= -.60298597E+03 E0= -.60298597E+03  d E =-.191570E-13
  in kB      34.26179    33.20920    35.65185     0.31531    -0.37169     0.46436
  largest force 225.0 meV/Å
point 4
DAV:  17    -0.602973581660E+03    0.16455E-05   -0.60035E-06  2520   0.271E-02
   1 F= -.60297358E+03 E0= -.60297358E+03  d E =-.773941E-15
  in kB      38.73119    37.90738    40.53314     0.13087     0.53638    -0.35874
  largest force 330.7 meV/Å
point 5
DAV:  15    -0.602965738597E+03   -0.12013E-05   -0.13451E-05  3520   0.316E-02
   1 F= -.60296574E+03 E0= -.60296574E+03  d E =-.105377E-13
  in kB      43.72133    43.74124    42.36366     0.06116     0.30247     0.08795
  largest force 349.1 meV/Å
point 6
DAV:  12    -0.603011701134E+03   -0.68348E-06   -0.16191E-06  2256   0.173E-02
   1 F= -.60301170E+03 E0= -.60301170E+03  d E =-.145354E-11
  in kB      37.32101    37.55431    37.76986    -0.04289     0.00831     0.06829
  largest force 68.0 meV/Å
point 7
DAV:  12    -0.603007557432E+03   -0.89662E-06   -0.83605E-06  2688   0.198E-02
   1 F= -.60300756E+03 E0= -.60300756E+03  d E =-.923597E-11
  in kB      37.41220    37.34684    37.69500     0.20611     0.03852    -0.21376
  largest force 40.1 meV/Å
point 8
DAV:  11    -0.603005236365E+03    0.14952E-07   -0.56697E-06  2448   0.227E-02
   1 F= -.60300524E+03 E0= -.60300524E+03  d E =-.865800E-32
  in kB      38.02390    37.87150    38.18429     0.05818    -0.00900    -0.16142
  largest force 40.9 meV/Å
point 9
DAV:  16    -0.602983214193E+03    0.95925E-06   -0.19270E-06  2176   0.204E-02
   1 F= -.60298321E+03 E0= -.60298321E+03  d E =-.225553E-31
  in kB      38.03297    37.55959    38.49305    -0.28183    -0.17154    -0.15571
  largest force 147.7 meV/Å
point 10
DAV:  13    -0.603011260688E+03    0.13523E-06   -0.50651E-06  2480   0.323E-02
   1 F= -.60301126E+03 E0= -.60301126E+03  d E =-.510056E-29
  in kB      37.82230    37.94069    37.78672    -0.00781     0.04081     0.16838
  largest force 32.5 meV/Å
point 11
DAV:  10    -0.603009150063E+03   -0.14204E-06   -0.86906E-06  2312   0.288E-02
   1 F= -.60300915E+03 E0= -.60300915E+03  d E =-.187814E-28
  in kB      37.67828    37.68507    37.71912    -0.02546    -0.01874     0.01841
  largest force 20.5 meV/Å
point 12
DAV:   8    -0.603008622178E+03    0.79934E-06   -0.71697E-06  2672   0.346E-02
   1 F= -.60300862E+03 E0= -.60300862E+03  d E =-.731162E-28
  in kB      37.87617    37.67514    37.88178    -0.01663    -0.06135    -0.12673
  largest force 23.4 meV/Å
point 13
DAV:   8    -0.603007179114E+03   -0.18757E-06   -0.27542E-06  2208   0.159E-02
   1 F= -.60300718E+03 E0= -.60300718E+03  d E =-.238772E-27
  in kB      37.72639    37.52481    37.79953    -0.04471    -0.09409    -0.17344
  largest force 32.7 meV/Å
point 14
DAV:  10    -0.603006796658E+03    0.41084E-06   -0.41269E-06  2064   0.280E-02
   1 F= -.60300680E+03 E0= -.60300680E+03  d E =-.512961E-27
  in kB      37.73948    37.80247    37.65392    -0.02504    -0.01050     0.04059
  largest force 14.8 meV/Å
```

The last point's cell, positions and forces are:

```
  volume of cell :      712.83
      direct lattice vectors                 reciprocal lattice vectors
     4.865782007 -0.052843780 -0.068036665     0.205877560  0.012690312  0.015943248
    -0.490309338  7.955675618 -0.001023298     0.001537577  0.125792765  0.012260289
    -1.318712186 -1.781801670 18.446985645     0.000759408  0.000053783  0.054268881

 POSITION                                       TOTAL-FORCE (eV/Angst)
 -----------------------------------------------------------------------------------
     -1.16662      5.20973     11.05563         0.001272     -0.004453      0.004532
      1.85797      1.51960      8.39850        -0.000588     -0.000249     -0.005439
      0.66098      7.02179      7.76901        -0.000361      0.002914      0.000768
      1.68943      1.42102     11.68391        -0.000386     -0.002822      0.003448
      0.03118      0.34956      9.84041         0.002733      0.002666     -0.002014
      3.07898      5.77622      8.54497         0.002101      0.001502      0.004997
     -0.58735      0.96646      7.39165        -0.005150     -0.002068      0.004459
      1.26153      4.53603      9.98501        -0.003013      0.002605     -0.000878
      2.37615     -0.95088     10.56937         0.000455      0.003244     -0.001769
      1.46996      4.82396      6.66942         0.000875      0.001845      0.001216
      3.92459      5.58755      6.10600         0.003416      0.005934     -0.000756
     -0.64935      0.49128     12.33035        -0.001331     -0.000039     -0.000438
     -0.43268      2.72478     10.82623         0.001768     -0.000643      0.000581
      3.50350      3.39214      7.57927         0.000724     -0.000064      0.001186
      2.35987      1.73239      5.82036        -0.003982     -0.003388      0.002436
      0.73842      4.39951     12.56768         0.001188      0.001029     -0.001470
      2.07592     -0.96579     13.43327         0.000125     -0.002973      0.000536
      1.06034      7.01413      5.13674         0.001059      0.001988      0.003140
      4.50952      2.26430      1.96626        -0.001356      0.001794      0.004332
      1.00964      4.70584     17.73102        -0.000804      0.001848     -0.003527
      0.44707      2.09357     16.98434         0.002454     -0.002703     -0.001008
      1.76859      6.20859      2.49868        -0.003016      0.001476     -0.001810
      0.17227      5.15572      0.63680         0.002883      0.002100     -0.009338
      2.87672      0.92990     17.70492         0.000316     -0.005428     -0.002356
      3.31462      3.93988     16.39918        -0.002234     -0.000703      0.005545
      2.08271      1.42058      0.53003        -0.005037      0.002007      0.000207
      2.53015      4.07588      1.34062         0.003503      0.000385     -0.000842
      1.18597     -0.06133     15.87628         0.003266     -0.001503      0.000127
     -1.21471      0.76317     15.35450         0.001515     -0.002917      0.001265
      4.18690      5.36875      2.98738        -0.002180      0.005773      0.000913
     -0.30023      7.57179      1.51472        -0.000393     -0.005285     -0.003599
      3.19457     -1.50583     16.74254        -0.001346     -0.005475     -0.001925
      1.32664      4.78732     15.10251         0.003926     -0.000950      0.002200
      1.69341      1.29974      3.37428         0.000566      0.000691     -0.003111
      2.20789      4.00878      4.01966        -0.000204      0.000143      0.001600
      0.78985      2.11368     14.31957        -0.001871     -0.000909     -0.000571
      0.57936      6.17754      6.37808        -0.001559      0.000894     -0.001800
      0.11710      4.21995     11.09158         0.002746      0.001574     -0.002408
      2.98583      1.89033      7.29515        -0.009830     -0.004891      0.004979
      0.15733      1.26676     11.16054        -0.000688     -0.000442     -0.002325
      2.99449      4.87281      7.21443        -0.001417      0.000236     -0.002626
      0.62431      0.46368      8.35059        -0.001107      0.004437      0.003787
      2.47521      5.61930     10.02380        -0.002634     -0.001460     -0.004027
      0.30625      1.29110     15.56584         0.001161      0.002555      0.000300
      2.66434      4.85192      2.78003         0.001896      0.001196     -0.001021
      2.06558      4.97999     16.52033         0.000375     -0.000140     -0.000162
      0.24963      6.11617      1.93830         0.000849      0.001063      0.000949
      2.71921     -0.00973     16.39121         0.001026     -0.000661      0.004709
      2.55911     -0.07816     12.07778         0.002779      0.000715     -0.005299
      0.93914      1.15424      1.82554         0.014356     -0.000119      0.003424
     -0.28623      3.53378     17.58817        -0.003751      0.000255      0.005701
      3.31229      2.65619      0.74443        -0.007470      0.002135     -0.005009
      2.26921      3.33309     13.65912        -0.002414     -0.001149     -0.001700
      0.77712      2.78482      4.76737         0.002458     -0.001529      0.000789
      3.13109      0.14544      4.45476        -0.000391      0.000575      0.001395
     -0.08526      5.92976     13.96361         0.002720     -0.002618     -0.002297
 -----------------------------------------------------------------------------------
    total drift:                               -0.025514      0.024366     -0.037527
```

The levels, in eV, are:

```
on the mesh  k = 0.2500 0.0000 0.0000  highest filled 3.4110  lowest empty 7.3308
on the mesh  k = 0.0000 0.0000 0.0000  highest filled 3.3293  lowest empty 6.7803
at an edge   k = 0.4000 0.3333 0.5000  highest filled 3.3835  lowest empty 7.7276
at an edge   k = 0.0000 0.0000 0.0000  highest filled 3.3293  lowest empty 6.7804
```

The gap is 6.7803 − 3.4110 = 3.3693 eV.

At a target of 7.00 GPa the points were:

```
point 1
DAV:  35    -0.601909119873E+03   -0.56707E-06   -0.34721E-06  2304   0.180E-02
   1 F= -.60190912E+03 E0= -.60190912E+03  d E =-.150947E-20
  in kB      56.69486    59.50143    57.56407     0.55351    -0.03196    -0.35227
  largest force 162.6 meV/Å
point 2
DAV:  17    -0.601815533819E+03    0.18264E-05   -0.28338E-06  2176   0.240E-02
   1 F= -.60181553E+03 E0= -.60181553E+03  d E =-.580659E-17
  in kB      64.83220    64.07621    65.44081     0.63291    -0.36904     0.09522
  largest force 153.7 meV/Å
point 3
DAV:  13    -0.601797364534E+03    0.24472E-05   -0.32663E-06  2304   0.303E-02
   1 F= -.60179736E+03 E0= -.60179736E+03  d E =-.158931E-16
  in kB      67.56226    67.02055    69.11244     0.35657    -0.26647     0.34517
  largest force 165.3 meV/Å
point 4
DAV:  15    -0.601803680790E+03    0.17561E-05   -0.20173E-06  2168   0.215E-02
   1 F= -.60180368E+03 E0= -.60180368E+03  d E =-.115443E-18
  in kB      69.13451    68.92594    69.34980    -0.03013    -0.05018    -0.06594
  largest force 166.1 meV/Å
point 5
DAV:  12    -0.601834360563E+03   -0.25142E-05   -0.27593E-05  4776   0.299E-02
   1 F= -.60183436E+03 E0= -.60183436E+03  d E =-.361443E-17
  in kB      65.82577    66.25006    66.67391    -0.09531     0.08486    -0.10591
  largest force 144.6 meV/Å
point 6
DAV:  13    -0.601822196626E+03    0.45038E-07   -0.85197E-07  2160   0.165E-02
   1 F= -.60182220E+03 E0= -.60182220E+03  d E =-.736094E-18
  in kB      68.47781    68.59735    68.10368    -0.01114     0.13121     0.05512
  largest force 68.2 meV/Å
point 7
DAV:  13    -0.601814374670E+03   -0.10853E-06   -0.28403E-06  2248   0.191E-02
   1 F= -.60181437E+03 E0= -.60181437E+03  d E =-.507428E-15
  in kB      67.19112    66.72233    67.23355     0.09357    -0.18369    -0.03172
  largest force 53.7 meV/Å
point 8
DAV:  12    -0.601813613663E+03    0.12508E-05   -0.13975E-05  3072   0.326E-02
   1 F= -.60181361E+03 E0= -.60181361E+03  d E =-.633175E-16
  in kB      67.86606    67.93549    67.84522     0.00177     0.01573    -0.03753
  largest force 26.5 meV/Å
point 9
DAV:  10    -0.601814789075E+03   -0.22869E-06   -0.51073E-06  2296   0.213E-02
   1 F= -.60181479E+03 E0= -.60181479E+03  d E =-.825170E-16
  in kB      67.61805    67.61262    67.65980    -0.01777    -0.00131    -0.01735
  largest force 9.0 meV/Å
```

The last point's cell, positions and forces are:

```
  volume of cell :      677.69
      direct lattice vectors                 reciprocal lattice vectors
     4.798911365 -0.066499308 -0.102712942     0.208950034  0.013535937  0.017841613
    -0.507426385  7.823808820  0.006959964     0.002039251  0.127936170  0.012447483
    -1.432693850 -1.737936171 18.097355623     0.001185128  0.000027622  0.055353166

 POSITION                                       TOTAL-FORCE (eV/Angst)
 -----------------------------------------------------------------------------------
     -1.25507      5.16813     10.85536         0.002769     -0.002866      0.001173
      1.77957      1.47992      8.31562        -0.001541     -0.004811     -0.007494
      0.59966      6.86965      7.61684        -0.002235      0.004715      0.000662
      1.58153      1.45067     11.44367         0.000352     -0.000146      0.000526
     -0.09181      0.28941      9.67479         0.001140     -0.001245     -0.001591
      2.97520      5.74211      8.32115         0.003337     -0.000431     -0.008323
     -0.63874      0.92484      7.23686        -0.003673     -0.001219      0.004676
      1.13331      4.46393      9.68813         0.000802     -0.000856      0.000663
      2.21510     -0.91067     10.34243        -0.002352      0.004039      0.002794
      1.36054      4.67622      6.52281         0.000225     -0.001994      0.001679
      3.78405      5.47111      5.89075        -0.000573     -0.000652      0.001959
     -0.72401      0.50435     12.15515        -0.002478      0.001174      0.000576
     -0.57552      2.68520     10.56033         0.000750      0.000490     -0.001420
      3.43659      3.33234      7.47430        -0.001823     -0.004145      0.001328
      2.21494      1.70887      5.73254         0.002465     -0.002007      0.003026
      0.67242      4.32441     12.27874        -0.002850     -0.000734      0.000560
      1.93435     -0.95676     13.20056         0.001245     -0.001075     -0.000209
      1.01426      6.88734      4.99397         0.002515     -0.003965     -0.000120
      4.40555      2.28962      1.92915         0.005229      0.004629     -0.002180
      0.89180      4.63039     17.43344        -0.002581      0.001955     -0.002716
      0.39343      2.02398     16.68459         0.000268      0.001220     -0.001315
      1.69814      6.19027      2.42350        -0.001580      0.000856     -0.000919
      0.08898      5.07229      0.63702         0.000344     -0.000699     -0.006180
      2.78252      0.89636     17.35084         0.002398      0.002148     -0.002497
      3.16378      3.78724     16.04018        -0.002495     -0.004054     -0.000258
      2.02398      1.40519      0.45437         0.003092     -0.003782     -0.001715
      2.41751      4.05625      1.27324        -0.003945     -0.000741     -0.000738
      1.06482     -0.13543     15.58574         0.000460      0.000705      0.000645
     -1.29904      0.75780     15.03056         0.001104     -0.002240     -0.001227
      4.07807      5.30078      2.95293        -0.003094      0.000989      0.000206
     -0.42073      7.49384      1.46599        -0.001616      0.004138      0.001380
      3.13672     -1.52791     16.39729        -0.000419      0.000270      0.001094
      1.17347      4.66189     14.80839        -0.001766     -0.000140     -0.001676
      1.65192      1.31542      3.29096         0.001791     -0.000612      0.002128
      2.06309      3.97358      3.94482        -0.001189     -0.000260      0.006065
      0.74425      2.04472     14.01919         0.002673     -0.004059      0.002931
      0.50769      6.05051      6.21543        -0.002243      0.001017     -0.001921
      0.01520      4.16347     10.82263        -0.001201     -0.001142      0.000366
      2.87856      1.84679      7.18532        -0.002475      0.000273      0.003406
      0.04538      1.25870     10.95212        -0.000241     -0.000271      0.000491
      2.89099      4.77684      7.03713         0.001179      0.001471     -0.000941
      0.55464      0.41830      8.21123         0.004648      0.005865     -0.000503
      2.33172      5.56034      9.77756        -0.002346     -0.003223      0.003355
      0.23080      1.23946     15.25562         0.000923      0.001883     -0.000564
      2.55250      4.81319      2.72572         0.002246      0.002493     -0.000321
      1.93824      4.84861     16.20544        -0.000074      0.000198      0.002027
      0.16714      6.06504      1.91225         0.003513      0.000790      0.001167
      2.61101     -0.05319     16.04804        -0.000402     -0.000183      0.000536
      2.41812     -0.06212     11.85906         0.002305      0.001748     -0.000390
      0.88385      1.18546      1.75604         0.001715      0.000879     -0.001639
     -0.38249      3.43862     17.29694        -0.002423      0.000255      0.004535
      3.23270      2.65644      0.67533         0.001867     -0.000012      0.000014
      2.20765      3.27499     13.35721         0.001486     -0.000611     -0.000787
      0.63610      2.74003      4.68028        -0.003493      0.004331     -0.000429
      3.09434      0.18619      4.35188        -0.003119      0.001420     -0.002971
     -0.24245      5.78736     13.69323         0.001387     -0.001772      0.001077
 -----------------------------------------------------------------------------------
    total drift:                                0.027107      0.017526     -0.008896
```

The levels, in eV, are:

```
on the mesh  k = 0.2500 0.0000 0.0000  highest filled 4.0908  lowest empty 7.9622
on the mesh  k = 0.0000 0.0000 0.0000  highest filled 4.0217  lowest empty 7.3873
at an edge   k = 0.4000 0.3333 0.5000  highest filled 4.0529  lowest empty 8.4075
at an edge   k = 0.0000 0.0000 0.0000  highest filled 4.0218  lowest empty 7.3873
```

The gap is 7.3873 − 4.0908 = 3.2965 eV.

Together, the points are:

| pressure (GPa) | volume (Å³/atom) | energy (meV/atom) | a, b, c (Å) | space group | gap (eV) | Ge–O (Å) | Si–O (Å) | Sn–O (Å) |
| --- | --- | --- | --- | --- | --- | --- | --- | --- |
| 0.000 | 14.173 | 0.00 | 4.9786, 8.2355, 19.4979 | P1 | 3.328 | 1.7455 | 1.6204 | 2.1515 |
| 1.514 | 13.479 | 2.98 | 4.9317, 8.1142, 19.0318 | P1 | 3.378 | 1.7439 | 1.6192 | 2.1471 |
| 3.999 | 12.729 | 15.50 | 4.8665, 7.9708, 18.5797 | P1 | 3.369 | 1.7416 | 1.6169 | 2.1419 |
| 6.999 | 12.102 | 36.79 | 4.8005, 7.8402, 18.2370 | P1 | 3.296 | 1.7397 | 1.6141 | 2.1365 |

By 7.00 GPa the crystal's lengths have changed by -5.13% on average, and its mean bond lengths by -0.33% for Ge–O, -0.39% for Si–O and -0.69% for Sn–O. The columns of bonds follow the same pairs of atoms at every pressure, those that at rest are within 1.2 times an atom's nearest distance and under 1 Å longer than the sum of the covalent radii, or else under 1.1 times that sum, counting only a cation's distances to anions. No kind of bond shortens nearly as much as the cell, so the volume is lost largely by bending or from the spaces between the polyhedra.

The Birch–Murnaghan equation of third order is P = (3K/2)(x⁷ − x⁵)[1 + (3/4)(K′ − 4)(x² − 1)], with x = (V₀/V)^(1/3). With V₀ held at 14.173 Å³/atom, a fit to 4 points gives K = 25.3 ± 0.2 GPa and K′ = 7.34 ± 0.14, where the error bars are the standard errors of the fit. It returns the pressures 0.000 1.522 3.991 7.002 GPa, and misses none by more than 0.008. A single crystal under pressure has the same stress everywhere, so K should equal Reuss's bound from the elastic tensor, which is 24.9 GPa.

The parabola through the three points nearest to zero pressure gives the gap a slope of +47.1 ± 14.8 meV/GPa. Against the logarithm of the volume the slope, which is the gap's deformation potential, is -1.54 ± 0.05 eV. The error bar is the largest change as further points join the fit.

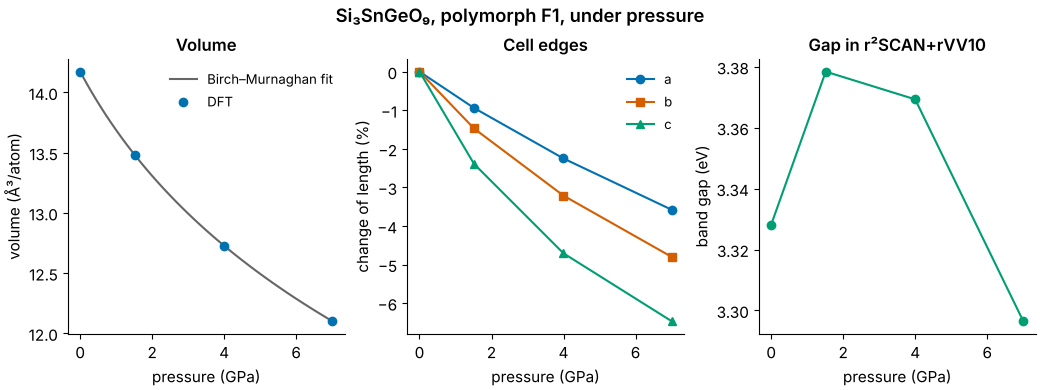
The volume of polymorph F1 against pressure (left), and the change in its cell's edges (middle) and its gap in DFT (right). That is the conventional P1 cell of these runs, whose a, b and c at rest are 4.98, 8.24 and 19.50 Å. At 7.00 GPa the volume is 14.6% smaller than at rest.

### As a strained film

The (0 0 1) planes are the lattice's most widely spaced, with the normal (0.00, 0.00, 1.00), and are the one orientation tried for a film. That plane is stretched or squeezed equally in all directions, as a substrate would hold it, with a positive misfit for a stretch, while the atoms, the thickness and the tilt of the cell's third axis relax. The cell is bulk crystal, with no surface or interface.

At a misfit of -2.0% the points were:

```
point 1
DAV:  19    -0.603009034022E+03   -0.44092E-06   -0.37836E-06  2272   0.220E-02
   1 F= -.60300903E+03 E0= -.60300903E+03  d E =-.100384E-14
  in kB      89.34905    89.79167    32.74259    -1.39173    -4.33214     1.42331
  largest force 935.7 meV/Å
point 2
DAV:  14    -0.603622193886E+03    0.22307E-05   -0.11130E-06  2304   0.171E-02
   1 F= -.60362219E+03 E0= -.60362219E+03  d E =-.125714E-21
  in kB       4.53856     6.56859    -3.53674    -3.84570     0.63650    -0.61449
  largest force 260.7 meV/Å
point 3
DAV:  12    -0.603646393133E+03   -0.14002E-05   -0.94124E-06  2752   0.288E-02
   1 F= -.60364639E+03 E0= -.60364639E+03  d E =-.116473E-21
  in kB      16.85510    10.80151    -6.56987     1.79133    -1.46159    -0.35917
  largest force 198.6 meV/Å
point 4
DAV:  15    -0.603689958337E+03    0.12463E-05   -0.68443E-06  2648   0.235E-02
   1 F= -.60368996E+03 E0= -.60368996E+03  d E =-.115273E-14
  in kB      21.06067    19.94003    -1.42485    -0.44600    -0.04130     0.21624
  largest force 112.5 meV/Å
point 5
DAV:  19    -0.603666961690E+03   -0.25155E-05   -0.20357E-06  2112   0.209E-02
   1 F= -.60366696E+03 E0= -.60366696E+03  d E =-.504903E-22
  in kB      15.85560    13.52273     0.81979    -1.19426    -0.32092     0.30115
  largest force 204.1 meV/Å
point 6
DAV:  12    -0.603703494510E+03    0.11466E-05   -0.33600E-06  2424   0.253E-02
   1 F= -.60370349E+03 E0= -.60370349E+03  d E =-.695839E-28
  in kB      16.96430    14.04630    -1.66581     0.15243    -0.36532    -0.21711
  largest force 58.4 meV/Å
point 7
DAV:  12    -0.603699781402E+03    0.14394E-05   -0.82111E-06  2704   0.251E-02
   1 F= -.60369978E+03 E0= -.60369978E+03  d E =-.243917E-26
  in kB      15.84957    13.14815    -3.06088    -0.46172    -0.26490    -0.05434
  largest force 94.9 meV/Å
point 8
DAV:  10    -0.603706261453E+03    0.37533E-06   -0.97430E-06  2912   0.287E-02
   1 F= -.60370626E+03 E0= -.60370626E+03  d E =-.100469E-10
  in kB      17.24481    14.41541    -1.87611    -0.03352    -0.20751     0.08433
  largest force 15.2 meV/Å
point 9
DAV:  11    -0.603707253447E+03    0.39632E-06   -0.13579E-05  3240   0.232E-02
   1 F= -.60370725E+03 E0= -.60370725E+03  d E =-.330702E-11
  in kB      16.76386    13.93380    -2.01161    -0.22196    -0.10403     0.15083
  largest force 34.7 meV/Å
point 10
DAV:  11    -0.603707415816E+03    0.18367E-06   -0.13354E-05  3048   0.313E-02
   1 F= -.60370742E+03 E0= -.60370742E+03  d E =-.102005E-31
  in kB      16.30175    13.49524    -2.36801    -0.55366     0.01582     0.12837
  largest force 22.2 meV/Å
point 11
DAV:  11    -0.603707276767E+03   -0.26885E-07   -0.11266E-05  2984   0.296E-02
   1 F= -.60370728E+03 E0= -.60370728E+03  d E =-.114962E-10
  in kB      16.37189    13.43313    -2.25141    -0.67453     0.03227     0.10099
  largest force 21.9 meV/Å
point 12
DAV:  11    -0.603707381616E+03    0.75001E-07   -0.12548E-05  3040   0.356E-02
   1 F= -.60370738E+03 E0= -.60370738E+03  d E =-.583200E-31
  in kB      16.81299    13.93350    -1.78012    -0.34081    -0.05729    -0.09154
  largest force 28.1 meV/Å
point 13
DAV:  11    -0.603707742533E+03    0.29719E-06   -0.68471E-06  2488   0.205E-02
   1 F= -.60370774E+03 E0= -.60370774E+03  d E =-.657080E-31
  in kB      16.78366    14.00953    -1.89506    -0.18230    -0.12956    -0.05532
  largest force 17.6 meV/Å
```

The last point's cell, positions and forces are:

```
  volume of cell :      770.18
      direct lattice vectors                 reciprocal lattice vectors
     4.879043220  0.001748984 -0.004655531     0.204966435  0.010235715  0.012457668
    -0.400367434  8.060877949 -0.035878506    -0.000033060  0.124107636  0.011977767
    -1.096346908 -1.891144882 19.592072453     0.000048644  0.000229708  0.051065947

 POSITION                                       TOTAL-FORCE (eV/Angst)
 -----------------------------------------------------------------------------------
     -0.86387      5.26890     11.72292        -0.002439     -0.003937     -0.002697
      1.80829      1.68795      8.68241         0.004600      0.003845     -0.001092
      0.84465      7.20405      8.27889         0.001938      0.003872     -0.003882
      1.83865      1.33956     12.35129         0.000827      0.006688     -0.005463
      0.18162      0.50508     10.35387        -0.002702     -0.001794      0.003142
      3.25991      5.66760      9.23616         0.004422     -0.000765     -0.005318
      4.24853      0.88899      7.87292         0.001151      0.008024      0.002376
      1.58202      4.45836     10.86744        -0.004298     -0.004791     -0.000736
      2.51203     -1.06580     11.26243        -0.000559      0.001935      0.001607
      1.65273      4.98439      7.20108        -0.002938     -0.006699      0.007184
      4.09493      5.76741      6.76046        -0.004483      0.004188     -0.002076
     -0.49296      0.36779     12.87702        -0.000896     -0.000918      0.004088
     -0.24448      2.74962     11.64300        -0.002367      0.005474     -0.003341
      3.63250      3.42100      7.94409         0.000408     -0.013867     -0.005507
      2.53544      1.78108      6.12902         0.005555     -0.003137      0.003427
      0.89490      4.41042     13.43212        -0.005393      0.000537     -0.001198
      2.28004     -0.96960     14.16891        -0.001146      0.002027      0.000775
      1.16264      7.12251      5.61849         0.002842      0.000051     -0.005851
     -0.12310      2.35992      2.08223        -0.010509      0.014026     -0.001625
      1.13248      4.85882     18.58646         0.002588     -0.007104      0.004902
      0.65011      2.16940     18.01240         0.001102     -0.003421     -0.002348
      1.87646      6.17768      2.58897         0.001741      0.002218      0.000324
      0.28944      5.34251      0.56149        -0.001764     -0.004802      0.002923
      3.08486      0.80750     18.90949         0.001472      0.003312     -0.006664
      3.45772      3.95735     17.47051        -0.000270      0.003973     -0.000743
      2.32184      1.28077      0.84069        -0.007610     -0.007571     -0.002675
      2.64358      4.01048      1.46233        -0.002906      0.004595     -0.002656
      1.41243     -0.00209     16.92407        -0.000284     -0.006505      0.002926
     -1.01700      0.76197     16.45837         0.000197     -0.005371      0.000907
      4.31874      5.38840      3.01440         0.000916      0.001799      0.002844
     -0.12623      7.67052      1.71272         0.000207      0.000969     -0.005998
      3.35361     -1.54822     17.72456        -0.001120     -0.003537      0.004738
      1.62887      4.89699     15.95724        -0.001044     -0.002058      0.005640
      1.73696      1.23645      3.69533        -0.004995      0.001545      0.005973
      2.40294      4.03188      4.16470         0.001095      0.000420     -0.001694
      0.91061      2.13476     15.32358         0.004072     -0.005695     -0.007620
      0.73834      6.31650      6.91232        -0.000970     -0.002690      0.001244
      0.36188      4.22290     11.91415        -0.001500     -0.001617      0.005948
      3.03915      1.94684      7.65860         0.003558      0.001485     -0.005160
      0.31740      1.24660     11.78137        -0.002026     -0.001500      0.000795
      3.15898      4.95201      7.79528         0.001023      0.003487     -0.001677
      0.65498      0.55499      8.81721         0.000110     -0.004795     -0.002298
      2.74225      5.59037     10.75570         0.000247      0.003171      0.001600
      0.49765      1.32792     16.61769        -0.003726     -0.001821      0.000434
      2.79895      4.84185      2.86864         0.002308      0.001733      0.000943
      2.26741      5.06779     17.43428        -0.000159     -0.001849     -0.001857
      0.38091      6.15613      1.96047         0.001144      0.000946      0.002384
      2.92036     -0.00846     17.51525         0.003683     -0.001208     -0.001498
      2.71929     -0.14738     12.74563         0.000573      0.002100      0.008277
      1.10069      1.10480      2.08352         0.006693     -0.006581      0.002209
     -0.10345      3.61994     18.57880        -0.001305      0.008428      0.001775
      3.47798      2.59948      0.89770         0.003811      0.003437      0.001994
      2.39615      3.29995     14.57337         0.002979      0.006872     -0.001185
      0.98095      2.86335      5.01536         0.005378      0.007382      0.004111
      3.14556      0.05548      4.84711        -0.000467     -0.003801     -0.002893
      0.22810      6.06598     14.77836         0.001239     -0.000702      0.000259
 -----------------------------------------------------------------------------------
    total drift:                                0.000623      0.044908      0.024614
```

The levels, in eV, are:

```
on the mesh  k = 0.5000 0.5000 0.0000  highest filled 2.5248  lowest empty 6.7136
on the mesh  k = 0.0000 0.0000 0.0000  highest filled 2.3508  lowest empty 5.9459
at an edge   k = 0.4000 0.3333 0.5000  highest filled 2.5660  lowest empty 6.7038
at an edge   k = 0.0000 0.0000 0.0000  highest filled 2.3506  lowest empty 5.9460
```

The gap is 5.9459 − 2.5660 = 3.3799 eV.

At a misfit of +2.0% the points were:

```
point 1
DAV:  13    -0.603095650904E+03   -0.56013E-06   -0.18660E-06  2352   0.239E-02
   1 F= -.60309565E+03 E0= -.60309565E+03  d E =-.990198E-20
  in kB     -76.88598   -76.98532   -30.32001     0.85372     3.45892    -0.82674
  largest force 770.9 meV/Å
point 2
DAV:  16    -0.603699364135E+03   -0.37583E-06   -0.73109E-06  2536   0.190E-02
   1 F= -.60369936E+03 E0= -.60369936E+03  d E =-.366607E-26
  in kB     -19.63988   -16.12660    -1.71357     0.17297    -0.32595    -0.00268
  largest force 123.4 meV/Å
point 3
DAV:  13    -0.603709706519E+03   -0.53427E-06   -0.30837E-06  2256   0.209E-02
   1 F= -.60370971E+03 E0= -.60370971E+03  d E =-.157916E-23
  in kB     -21.35921   -17.89909    -1.43682     0.40014    -0.08146     0.02952
  largest force 65.0 meV/Å
point 4
DAV:  12    -0.603711536681E+03    0.27293E-06   -0.36193E-06  2320   0.211E-02
   1 F= -.60371154E+03 E0= -.60371154E+03  d E =-.710241E-21
  in kB     -21.19414   -17.63157    -2.27087     0.59066     0.04872    -0.10338
  largest force 44.0 meV/Å
point 5
DAV:  11    -0.603712225006E+03    0.27664E-06   -0.18921E-05  3504   0.287E-02
   1 F= -.60371223E+03 E0= -.60371223E+03  d E =-.548514E-20
  in kB     -20.17178   -16.23094    -2.30364     0.58545     0.01499    -0.09260
  largest force 16.5 meV/Å
point 6
DAV:  11    -0.603712458784E+03    0.12369E-05   -0.65309E-06  2544   0.316E-02
   1 F= -.60371246E+03 E0= -.60371246E+03  d E =-.149163E-21
  in kB     -19.53925   -15.46087    -1.99913     0.66574    -0.09248     0.01043
  largest force 15.4 meV/Å
point 7
DAV:  17    -0.603701941236E+03   -0.58377E-06   -0.28126E-06  2136   0.191E-02
   1 F= -.60370194E+03 E0= -.60370194E+03  d E =-.289738E-17
  in kB     -19.45966   -14.24717    -1.94362     1.05486    -0.29293     0.31486
  largest force 53.9 meV/Å
point 8
DAV:  13    -0.603712101570E+03   -0.11808E-06   -0.36051E-06  2352   0.339E-02
   1 F= -.60371210E+03 E0= -.60371210E+03  d E =-.975492E-19
  in kB     -19.55447   -15.33649    -1.72793     0.73717    -0.11588    -0.00234
  largest force 13.5 meV/Å
point 9
DAV:  11    -0.603712547013E+03    0.75356E-06   -0.36310E-06  2200   0.210E-02
   1 F= -.60371255E+03 E0= -.60371255E+03  d E =-.222650E-18
  in kB     -19.78405   -15.68062    -1.86429     0.66115    -0.08683    -0.02752
  largest force 5.7 meV/Å
```

The last point's cell, positions and forces are:

```
  volume of cell :      818.45
      direct lattice vectors                 reciprocal lattice vectors
     5.078180231  0.001818417  0.010968307     0.196891614  0.009716436  0.011964240
    -0.416747941  8.389882952  0.044667647    -0.000066401  0.119129351  0.010992700
    -1.079112208 -1.772079897 19.197746335    -0.000112336 -0.000282731  0.052057035

 POSITION                                       TOTAL-FORCE (eV/Angst)
 -----------------------------------------------------------------------------------
      4.09677      5.38793     11.58487         0.000195      0.000680     -0.002040
      2.06496      1.72342      8.52363        -0.000474      0.002944     -0.000750
      1.16700     -0.74368      8.13991         0.001071     -0.001916     -0.002613
      1.96211      1.37302     12.18677         0.001836     -0.000998     -0.000938
      0.30547      0.71132     10.17402        -0.000709     -0.001917     -0.001315
      3.38176      5.89274      9.12445         0.002847      0.000130      0.000741
     -0.46909      1.27762      7.72968         0.000129     -0.003885      0.000535
      1.56730      4.89765     10.74613         0.001644     -0.003531     -0.000591
      2.84089     -1.01155     11.02169         0.001330     -0.001588      0.000227
      1.74845      5.47262      7.07742        -0.000728     -0.000642     -0.000176
      4.30524      6.06919      6.69923         0.000531     -0.000824     -0.001373
     -0.48879      0.55251     12.65447         0.000143     -0.002186      0.000581
     -0.02253      2.94995     11.52462         0.001727      0.001105     -0.001120
      3.59376      3.70133      7.69040         0.002703      0.002468      0.000944
      2.74248      1.85082      5.98146        -0.001921     -0.000386     -0.001801
      0.89517      4.75190     13.28364         0.002036      0.000029     -0.000683
      2.52522     -0.97260     13.87532         0.000639     -0.000600      0.000252
      1.08947      7.57614      5.54951        -0.001102      0.000265     -0.001361
      4.71701      2.20862      2.11844        -0.000992      0.005400      0.001372
      1.40186      5.07763     18.34747        -0.002891      0.002854      0.000378
      0.61479      2.43260     17.71251        -0.000981      0.001122      0.000319
      1.93226      6.29754      2.67584         0.000530      0.001575      0.001088
      0.38777      5.56716      0.62085        -0.002103     -0.000158      0.000670
      3.19106      0.97968     18.58497        -0.000128      0.001512      0.000235
     -1.24499      4.52956     17.19241         0.000215     -0.002504      0.000034
      2.19000      1.50250      0.76796         0.001357     -0.002773     -0.000576
      2.85372      4.19266      1.46538        -0.001238     -0.001754      0.000139
      1.56684      0.31765     16.55350        -0.000287     -0.000107      0.000906
     -0.94893      0.89118     16.17741        -0.001197      0.001272     -0.000846
      4.46073      5.65858      3.01883         0.000472      0.000749      0.001401
      0.02286      7.91421      1.76527        -0.002560     -0.000373      0.000443
      3.37060     -1.38653     17.38350        -0.000336      0.001023     -0.000431
      1.81981      5.22657     15.73980        -0.001824      0.000164      0.000494
      1.75774      1.35094      3.59485         0.004200      0.001827      0.002653
      2.62532      4.14686      4.14359        -0.000153      0.000662      0.001288
      0.87962      2.44860     15.05401        -0.001377      0.000891     -0.000074
      0.71487      6.72136      6.83714        -0.001590      0.000190      0.002155
      0.36649      4.50008     11.76879         0.000113     -0.000131      0.001824
      3.25467      2.13587      7.49609        -0.002278     -0.001531     -0.000615
      0.43514      1.40431     11.62620        -0.000343     -0.000818      0.000816
      3.25314      5.27664      7.64144         0.000540      0.001289      0.000248
      0.77459      0.74024      8.63471        -0.000593     -0.000577      0.002326
      2.85934      5.88334     10.64277         0.000192      0.001527      0.000855
      0.52684      1.56776     16.32561         0.000352      0.000393      0.000029
      2.96716      5.03006      2.87276         0.000963     -0.000326     -0.002439
      2.49688      5.46732     17.19703         0.000523     -0.000337     -0.002603
      0.44572      6.37279      2.02437        -0.000981     -0.000957     -0.001498
      3.05813      0.18629     17.17444         0.000383     -0.000262      0.000095
      2.95428     -0.06017     12.49494        -0.001991      0.002190      0.000529
      1.02516      1.13252      2.02737         0.002117     -0.000416      0.000299
      0.03907      3.97378     18.25714        -0.001496     -0.001830      0.002400
      3.49559      2.66900      0.93642         0.000872      0.002290     -0.002250
      2.41356      3.58593     14.34534         0.002326      0.000246     -0.000730
      1.16624      2.99638      4.95819        -0.002359     -0.001015      0.000522
      3.15010      0.08669      4.69907         0.001359     -0.000266     -0.000943
      0.42123      6.47291     14.60618        -0.000716     -0.000191      0.000965
 -----------------------------------------------------------------------------------
    total drift:                                0.004763     -0.021635     -0.008504
```

The levels, in eV, are:

```
on the mesh  k = 0.5000 0.5000 0.0000  highest filled 2.0608  lowest empty 6.0687
on the mesh  k = 0.0000 0.0000 0.0000  highest filled 1.7665  lowest empty 5.2941
at an edge   k = 0.4000 0.3333 0.5000  highest filled 2.0458  lowest empty 6.0380
at an edge   k = 0.0000 0.0000 0.0000  highest filled 1.7669  lowest empty 5.2942
```

The gap is 5.2941 − 2.0608 = 3.2333 eV.

The stress that the unstrained cell keeps does work on any strain, which would favour one sign. So the strain energy is the energy less V₀ σ₀:ε, where ε is the whole strain of the relaxed cell. Together, the points are:

| misfit (%) | energy (meV/atom) | strain energy (meV/atom) | from the elastic tensor (meV/atom) | mean tension in the plane (GPa) | strain along the normal (%) | space group | gap (eV) |
| --- | --- | --- | --- | --- | --- | --- | --- |
| -2.0 | 2.99 | 3.03 | 2.92 | -1.750 | 1.04 | P1 | 3.380 |
| 0.0 | 0.00 | 0.00 | 0.00 | 0.000 | 0.00 | P1 | 3.328 |
| 2.0 | 2.90 | 2.85 | 2.92 | 1.574 | -0.89 | P1 | 3.233 |

The elastic tensor gives this plane a biaxial modulus M of 82.6 GPa, an energy of M e² per volume, and a strain along the normal of -0.48 e. The strain energies depart from that as the response stops being linear.

A strain can split a band edge or change which band it is, so the gap's slope is given for each side, from the unstrained point and the nearest other. For each 1% by which the misfit rises it is -26 meV when squeezed and -47 meV when stretched.

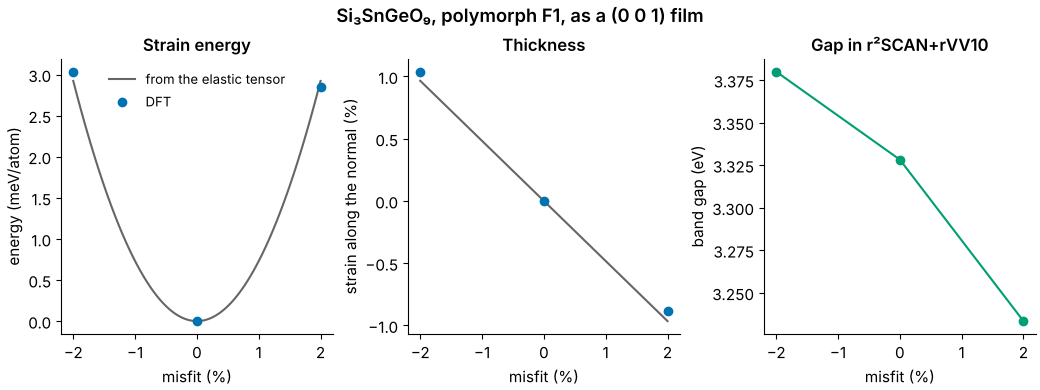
The strain energy of polymorph F1 when its (0 0 1) plane is stretched or squeezed equally in all directions (left), and its strain along the normal (middle) and its gap in DFT (right). The grey lines are what the elastic tensor predicts.

The gap's deformation potential should equal minus the bulk modulus times its slope with pressure, but the fits give −1.54 and −1.19 eV, so the points are too far apart to fix it more closely.

### How far to trust it

The error bars are those of the fits, and leave out the functional's error and the effect of temperature. These runs follow this polymorph alone, in its own cell and symmetry, so they would miss most transitions. These gaps are those of r²SCAN+rVV10, which are usually too small, so their changes mean more than their sizes.

## Ideal strength of Si3SnGeO9, polymorph F1

The ideal strength is the highest stress that a perfect crystal bears before it gives way. A real one fails at its flaws far sooner, but the ideal strength sets the limit, and shows which bonds go first and whether shear or tension is the easier way to fail.

This polymorph has several orderings, and the values are for one of them: F1-28, 56 atoms in P1, standing for 66% of the weight at 300 K.

The settings and the unstrained structure are those of the elastic constants: VASP with plane waves up to 600 eV and r²SCAN+rVV10, in a cell of 56 atoms with a 4×2×1 k-mesh. There is no spin polarisation or spin–orbit coupling. A load is applied in steps, each to the last one's relaxed cell. One strain is imposed, and the other five and the atoms relax until those stresses match the unstrained cell's, to forces under 10 meV/Å, or 20 after eight points. A relaxation starts from a guess in the open learned potential PET-OMat, where that stays near the start. That guess could break a bond too soon, so where the stress falls by over 3% straight after its highest, the step is done again without it. A load ends once its stress has fallen by about 2% from its highest, or after twelve steps, or at a step that doesn't settle. So only the first peak is found, which may be a slip or a change of structure rather than a fracture. The first pull is across the most widely spaced planes. The shear slides the most widely spaced planes along their shortest repeat, in one sense only. The cell keeps whatever symmetry the load leaves it, so a weaker way of failing that breaks that symmetry, or needs a larger cell, would be missed. The numbers of k-points and of points in the Fourier grids stay as they were, so along a stretch the k-mesh gets finer and the grids coarser.

For each point the listings have VASP's last cycle, its energy in eV and its stress, and then the largest force. The stress is in kbar, in the order xx, yy, zz, xy, yz, zx, and is positive in compression. In the tables it is multiplied by −0.1 and resolved on the load. It is the true stress, and the strain is the engineering one. Normal stresses first have the finite basis's offset taken off, which is 0.188 GPa, with tension positive, times the unstrained volume over the cell's own. The unstrained cell keeps a stress of 0.015 0.018 0.014 0.002 0.000 -0.001 GPa, with tension positive and in the order xx, yy, zz, yz, xz, xy. Indices are the conventional cell's, and Cartesian directions refer to the frame that has x along a and y in the plane of a and b. The unstrained cell's last point was:

```
DAV:  14    -0.603875004646E+03   -0.24789E-07   -0.19580E-07  1584   0.600E-03
   1 F= -.60387500E+03 E0= -.60387500E+03  d E =-.126483E-26
  in kB      -2.03242    -2.06618    -2.02295     0.00602    -0.02479    -0.00282
```

Gaps are followed on the k-mesh alone, whose points are in the calculated cell's reciprocal vectors, so the true one may be smaller.

The levels, in eV, are:

```
on the mesh  k = 0.5000 0.5000 0.0000  highest filled 2.2896  lowest empty 6.4017
on the mesh  k = 0.0000 0.0000 0.0000  highest filled 2.0570  lowest empty 5.6260
```

The gap is 5.6260 − 2.2896 = 3.3364 eV.

### The pull across (0 0 1)

In Cartesian axes the pull is along (0.00, 0.00, 1.00). Each step adds a strain of 4% to the last cell.

Step 1:

```
point 1
DAV:  14    -0.602669852564E+03   -0.16395E-05   -0.95851E-07  2328   0.172E-02
   1 F= -.60266985E+03 E0= -.60266985E+03  d E =-.486392E-23
  in kB     -30.83234   -27.69897  -118.61727    -4.47121    -3.98865     7.02040
  largest force 1410.2 meV/Å
point 2
DAV:  16    -0.603672427443E+03    0.52210E-06   -0.46307E-06  2384   0.224E-02
   1 F= -.60367243E+03 E0= -.60367243E+03  d E =-.124897E-25
  in kB      -2.40657    -3.48923   -17.30712     1.20103     1.15249    -0.54927
  largest force 353.8 meV/Å
point 3
DAV:  27    -0.603726735529E+03    0.34463E-06   -0.43035E-06  2160   0.181E-02
   1 F= -.60372674E+03 E0= -.60372674E+03  d E =-.119252E-26
  in kB      -4.84007    -6.85565   -20.36536     0.21846     0.34139     0.01556
  largest force 128.6 meV/Å
point 4
DAV:  13    -0.603732318569E+03   -0.23496E-05   -0.34224E-06  2304   0.398E-02
   1 F= -.60373232E+03 E0= -.60373232E+03  d E =-.843309E-23
  in kB      -1.14176    -1.79972   -17.43469    -0.14931    -0.58265     0.39696
  largest force 162.6 meV/Å
point 5
DAV:  14    -0.603738992637E+03    0.14835E-05   -0.45230E-06  2544   0.249E-02
   1 F= -.60373899E+03 E0= -.60373899E+03  d E =-.104685E-23
  in kB      -1.26917    -0.94967   -14.15242    -0.11277    -0.03847     0.01724
  largest force 58.5 meV/Å
point 6
DAV:  12    -0.603739549916E+03    0.19666E-06   -0.27719E-06  2240   0.138E-02
   1 F= -.60373955E+03 E0= -.60373955E+03  d E =-.253443E-21
  in kB      -2.48492    -2.36086   -14.12763     0.05436     0.21941    -0.12464
  largest force 61.5 meV/Å
point 7
DAV:  10    -0.603740304810E+03   -0.10998E-05   -0.17959E-05  3136   0.247E-02
   1 F= -.60374030E+03 E0= -.60374030E+03  d E =-.210426E-20
  in kB      -2.03119    -2.17251   -14.65341     0.05896    -0.03944     0.00684
  largest force 14.7 meV/Å
point 8
DAV:  11    -0.603740284844E+03   -0.13957E-06   -0.25019E-06  2032   0.201E-02
   1 F= -.60374028E+03 E0= -.60374028E+03  d E =-.175273E-20
  in kB      -1.87634    -1.95932   -14.73200    -0.00297    -0.09398    -0.00397
  largest force 16.9 meV/Å
point 9
DAV:   8    -0.603740394346E+03    0.20263E-05   -0.53128E-06  2512   0.231E-02
   1 F= -.60374039E+03 E0= -.60374039E+03  d E =-.135802E-19
  in kB      -1.97458    -1.95688   -14.63430    -0.00369    -0.03364     0.00635
  largest force 6.6 meV/Å
```

The last point's cell, positions and forces are:

```
  volume of cell :      820.18
      direct lattice vectors                 reciprocal lattice vectors
     4.957131737  0.029573948  0.011862577     0.201649601  0.008840907  0.011372027
    -0.360880324  8.206451572  0.019248862    -0.000752484  0.121796917  0.010802629
    -1.057685498 -1.793660436 20.149393952    -0.000117999 -0.000121558  0.049612269

 POSITION                                       TOTAL-FORCE (eV/Angst)
 -----------------------------------------------------------------------------------
     -0.81817      5.39326     12.13122         0.000768      0.000097     -0.002916
      1.84311      1.84032      8.79007         0.004895     -0.004227      0.001304
      1.22087     -0.72383      8.63301        -0.000225     -0.002258     -0.000791
      1.93418      1.38145     12.66300         0.000986     -0.000192      0.000347
      0.26628      0.78508     10.60321         0.002400     -0.000057      0.001699
      3.34654      5.66542      9.64758        -0.001001     -0.001247     -0.005520
      4.32935      1.06726      8.14262         0.004324      0.001876     -0.002275
      1.67220      4.63154     11.39649         0.000230     -0.002443     -0.002239
      2.29700      7.18426     11.55144         0.000134     -0.000195     -0.001307
      1.71154      5.27085      7.56206        -0.000616     -0.001785     -0.002425
      4.18837      6.03078      7.18983        -0.000733     -0.000409     -0.002181
     -0.43134      0.41135     13.11081         0.000908     -0.003074     -0.000323
     -0.13233      2.88540     12.13437         0.000556      0.002050      0.000988
      3.65676      3.58813      8.06459         0.000156     -0.001008     -0.001148
      2.68392      1.86323      6.26310         0.001119     -0.001362      0.000795
      0.89633      4.59783     13.93876         0.001033      0.000123     -0.002684
      2.44201     -0.92957     14.43618         0.001839     -0.001449      0.000226
      1.13975      7.38536      5.99209        -0.001444     -0.001661     -0.000089
     -0.04717      2.35860      2.11512         0.001957      0.000728     -0.000885
      1.19365      5.10324     19.02862        -0.003153      0.002637      0.000290
      0.66416      2.37223     18.58824        -0.000308      0.000277      0.000083
      1.95210      6.18652      2.64152        -0.000102      0.000942      0.002401
      0.36549      5.54159      0.54900        -0.000046     -0.000327      0.005014
      3.16470      0.85463     19.52250        -0.002028      0.001764     -0.002237
      3.56674      4.21640     18.02625        -0.004145     -0.001158      0.002693
      2.44399      1.24755      1.03246         0.000904      0.001485      0.001350
      2.78354      4.03517      1.48391         0.000098      0.000360      0.001020
      1.50972      0.22243     17.46379        -0.000532      0.000919      0.000645
     -0.96389      0.90005     17.05930        -0.000942      0.001411      0.000478
      4.43587      5.47310      3.00880        -0.001132      0.001464      0.002938
     -0.00184      7.79529      1.88448        -0.001649      0.004560     -0.000164
      3.38986     -1.42998     18.18107        -0.001266     -0.000636      0.001338
      1.78907      5.15181     16.41793        -0.001514      0.000557      0.003933
      1.72449      1.23626      3.86575         0.000045      0.000266      0.000033
      2.57605      4.04500      4.17828         0.000794      0.002410      0.001093
      0.90363      2.35483     15.90482        -0.002746     -0.000221      0.000394
      0.75192      6.57031      7.30081         0.000196      0.001051     -0.000263
      0.42019      4.37983     12.40071         0.000733     -0.000297      0.002027
      3.11568      2.08901      7.81438        -0.000790     -0.001146     -0.000355
      0.40781      1.36685     12.10178         0.001464     -0.002082     -0.003504
      3.22096      5.13705      8.13001         0.000158      0.001574      0.004298
      0.68126      0.73904      9.04990         0.000389      0.000138     -0.000003
      2.85953      5.71700     11.17814        -0.000176      0.000437      0.000294
      0.53500      1.51565     17.19948        -0.000218      0.000566     -0.001235
      2.92793      4.88633      2.88050        -0.000401      0.000019      0.001615
      2.37402      5.32169     17.92359        -0.002226     -0.000577     -0.001755
      0.46262      6.24893      2.00307         0.001285     -0.003322     -0.002923
      3.00687      0.13635     18.07645        -0.001276      0.001777      0.001418
      2.85737     -0.08608     13.00879        -0.001061      0.001093      0.000188
      1.16269      1.09170      2.21856         0.000024      0.000579     -0.000912
     -0.04577      3.86962     19.09547         0.002846      0.000792     -0.001591
      3.58705      2.57793      0.98505        -0.000295     -0.002379      0.000488
      2.39959      3.46448     15.08427        -0.001339      0.001161      0.000175
      1.13843      2.96870      5.12199         0.002000      0.000330      0.000659
      3.11030      0.03469      5.06238        -0.000565     -0.000771      0.000549
      0.41007      6.36420     15.21632        -0.000317      0.000844     -0.001048
 -----------------------------------------------------------------------------------
    total drift:                                0.018310      0.009248     -0.006996
```

The levels, in eV, are:

```
on the mesh  k = 0.5000 0.5000 0.0000  highest filled 2.0258  lowest empty 5.9763
on the mesh  k = 0.0000 0.0000 0.0000  highest filled 1.6827  lowest empty 5.3276
```

The gap is 5.3276 − 2.0258 = 3.3018 eV.

Step 2:

```
point 1
DAV:  13    -0.602261214651E+03    0.29983E-06   -0.19330E-06  2352   0.184E-02
   1 F= -.60226121E+03 E0= -.60226121E+03  d E =-.525266E-17
  in kB     -29.38149   -25.23387  -128.54541    -4.29114    -4.12873     5.52202
  largest force 1397.4 meV/Å
point 2
DAV:  16    -0.603265267378E+03   -0.15244E-05   -0.10692E-05  2952   0.322E-02
   1 F= -.60326527E+03 E0= -.60326527E+03  d E =-.274058E-27
  in kB      -2.82844    -3.36338   -34.52864     1.03411     1.19116    -0.35534
  largest force 363.6 meV/Å
point 3
DAV:  14    -0.603359495138E+03   -0.10846E-06   -0.75999E-06  2592   0.263E-02
   1 F= -.60335950E+03 E0= -.60335950E+03  d E =-.359251E-20
  in kB      -5.41606    -7.65884   -30.80386     0.27085     0.52038     0.95327
  largest force 244.7 meV/Å
point 4
DAV:  14    -0.603376949986E+03   -0.37857E-06   -0.10848E-05  3000   0.262E-02
   1 F= -.60337695E+03 E0= -.60337695E+03  d E =-.882257E-19
  in kB      -1.89694    -3.19495   -26.90559    -0.06121    -0.49585    -0.14928
  largest force 223.9 meV/Å
point 5
DAV:  13    -0.603395042124E+03    0.64409E-06   -0.45354E-06  2592   0.307E-02
   1 F= -.60339504E+03 E0= -.60339504E+03  d E =-.138718E-21
  in kB      -0.58768     0.18991   -22.98884    -0.02165    -0.25186     0.08196
  largest force 99.7 meV/Å
point 6
DAV:  12    -0.603398900093E+03   -0.74584E-06   -0.14655E-05  3168   0.234E-02
   1 F= -.60339890E+03 E0= -.60339890E+03  d E =-.198037E-20
  in kB      -2.64794    -3.17765   -22.39669     0.15747     0.09236     0.17831
  largest force 107.2 meV/Å
point 7
DAV:  11    -0.603400376788E+03   -0.24008E-06   -0.24565E-05  3912   0.359E-02
   1 F= -.60340038E+03 E0= -.60340038E+03  d E =-.593647E-20
  in kB      -1.92051    -2.59583   -21.56423     0.04909    -0.17218     0.03729
  largest force 76.0 meV/Å
point 8
DAV:  11    -0.603401928366E+03   -0.20347E-05   -0.14865E-05  3448   0.298E-02
   1 F= -.60340193E+03 E0= -.60340193E+03  d E =-.307773E-19
  in kB      -1.54223    -2.13786   -21.62008     0.17506    -0.39154    -0.02235
  largest force 81.4 meV/Å
point 9
DAV:  13    -0.603386634990E+03   -0.15061E-05   -0.16668E-05  3904   0.377E-02
   1 F= -.60338663E+03 E0= -.60338663E+03  d E =-.177787E-15
  in kB      -1.82736    -3.37206   -22.19148     0.58755    -1.26018    -0.25726
  largest force 348.7 meV/Å
point 10
DAV:  15    -0.603403422956E+03   -0.23820E-06   -0.28789E-06  2232   0.185E-02
   1 F= -.60340342E+03 E0= -.60340342E+03  d E =-.608144E-18
  in kB      -1.40970    -0.77598   -20.39162    -0.00516    -0.18998    -0.16275
  largest force 129.9 meV/Å
point 11
DAV:  12    -0.603404908504E+03   -0.42956E-06   -0.58244E-06  2400   0.214E-02
   1 F= -.60340491E+03 E0= -.60340491E+03  d E =-.400622E-17
  in kB      -1.89020    -1.93135   -20.54733     0.10271    -0.29922     0.04208
  largest force 93.6 meV/Å
point 12
DAV:  10    -0.603405855070E+03    0.13437E-05   -0.19563E-05  3008   0.305E-02
   1 F= -.60340586E+03 E0= -.60340586E+03  d E =-.363079E-17
  in kB      -1.96450    -2.28456   -20.32090     0.04924    -0.22905     0.02650
  largest force 58.4 meV/Å
point 13
DAV:  11    -0.603405246562E+03   -0.22926E-05   -0.22086E-05  4064   0.333E-02
   1 F= -.60340525E+03 E0= -.60340525E+03  d E =-.776888E-18
  in kB      -2.03633    -2.17712   -19.93657    -0.06892    -0.02398     0.01258
  largest force 81.9 meV/Å
point 14
DAV:  10    -0.603405505601E+03    0.90049E-06   -0.17981E-05  3168   0.313E-02
   1 F= -.60340551E+03 E0= -.60340551E+03  d E =-.353399E-17
  in kB      -1.81225    -1.65718   -20.27689    -0.04432    -0.05703    -0.05403
  largest force 32.7 meV/Å
point 15
DAV:  10    -0.603405629686E+03   -0.23744E-05   -0.22950E-05  3024   0.293E-02
   1 F= -.60340563E+03 E0= -.60340563E+03  d E =-.522352E-17
  in kB      -1.74129    -1.92677   -20.11389     0.07235    -0.09661     0.10137
  largest force 20.4 meV/Å
point 16
DAV:   8    -0.603405722022E+03    0.70913E-06   -0.12106E-06  2088   0.152E-02
   1 F= -.60340572E+03 E0= -.60340572E+03  d E =-.855102E-17
  in kB      -1.85164    -1.95189   -20.29377     0.03697    -0.11882     0.06312
  largest force 18.8 meV/Å
```

The last point's cell, positions and forces are:

```
  volume of cell :      854.32
      direct lattice vectors                 reciprocal lattice vectors
     4.936732257  0.049925980  0.011602723     0.202458043  0.007860592  0.010893909
    -0.326199524  8.253181439  0.107108023    -0.001245070  0.120998038  0.009103907
    -1.064976123 -1.586232891 20.936626505    -0.000105829 -0.000623360  0.047710575

 POSITION                                       TOTAL-FORCE (eV/Angst)
 -----------------------------------------------------------------------------------
     -0.74149      5.50433     12.69565         0.000986     -0.002989      0.001761
      1.71170      2.12340      8.96364         0.003768      0.001468     -0.003147
      1.13545     -0.46199      9.09518         0.001335      0.001604     -0.000286
      2.02026      1.43744     12.97544        -0.000525     -0.001279      0.000863
      0.23971      1.22308     10.94473         0.000803      0.003213      0.007439
      3.36584      5.51608     10.20302         0.000085     -0.001886     -0.011108
      4.19196      1.27107      8.50052        -0.001559      0.003155     -0.002763
      1.74189      4.68811     12.09604        -0.006757     -0.005913      0.005554
      2.36970      7.25419     11.96174        -0.006683      0.008492      0.007095
      1.61966      5.53661      8.17360        -0.000702     -0.000155     -0.000720
      4.08257      6.34437      7.79695        -0.005840     -0.002683      0.003356
     -0.32986      0.39930     13.39517         0.006055      0.004303     -0.005021
     -0.07827      2.98647     12.87189         0.005056     -0.014974      0.000609
      3.57334      3.80062      8.20927        -0.003523      0.018444      0.000395
      2.68501      1.98550      6.47009        -0.001161     -0.001495     -0.000115
      0.87129      4.77334     14.62611         0.001288      0.001697     -0.001624
      2.52474     -0.85782     14.76536         0.003477      0.003453     -0.000930
      1.06030      7.61245      6.54491         0.000711      0.002099     -0.002273
      0.08071      2.37004      2.17533         0.002156      0.000089      0.002784
      1.11867      5.42651     19.64419         0.005515      0.003826     -0.000160
      0.62284      2.63850     19.44661         0.001985     -0.003263     -0.000832
      2.03659      6.14620      2.64448         0.003525     -0.001672      0.001061
      0.38222      5.76280      0.53767        -0.000028     -0.004471     -0.002089
      3.17172      0.88411     20.38261        -0.000997      0.000162     -0.000398
      3.49094      4.44023     18.78480        -0.001675      0.000188     -0.000999
      2.56748      1.14031      1.29950        -0.003199     -0.003009     -0.000935
      2.85805      3.98851      1.47762        -0.001402      0.002769     -0.001088
      1.46992      0.48812     18.30402        -0.000390      0.000410      0.000587
     -1.00043      1.17441     17.90688         0.000815      0.000159      0.000016
      4.51380      5.42348      3.00594        -0.004074     -0.004601      0.002793
      0.06844      7.82942      2.17047        -0.004541      0.005756     -0.002580
      3.36525     -1.22828     18.78220         0.001614      0.003133      0.001942
      1.85680      5.42940     17.05194        -0.001594     -0.001776     -0.001559
      1.65800      1.22586      4.11067         0.000055      0.000250      0.001835
      2.65756      3.98462      4.16353         0.000429      0.002644     -0.000721
      0.86061      2.64109     16.76717        -0.001182     -0.002126      0.000043
      0.68008      6.83554      7.88355        -0.001512      0.001227     -0.000571
      0.46435      4.49201     13.07606         0.001270      0.001610     -0.001609
      3.02853      2.29313      8.03347         0.000780     -0.002858      0.001903
      0.46541      1.51030     12.51644        -0.008408      0.003122     -0.001983
      3.15431      5.30254      8.61736         0.009780     -0.007805      0.003028
      0.59411      1.03059      9.38895        -0.003271      0.002690      0.001903
      2.91074      5.74724     11.72784         0.006346     -0.009989     -0.003278
      0.50071      1.78186     18.05491         0.001360     -0.000127     -0.001752
      3.00282      4.84556      2.87156         0.000709      0.002930      0.003045
      2.35336      5.59028     18.59345        -0.000724     -0.000584      0.001293
      0.53316      6.28234      2.06233         0.003370     -0.001951     -0.002656
      2.97681      0.33838     18.87109        -0.000909     -0.002385      0.003515
      2.92128     -0.03668     13.31380        -0.001293     -0.002491      0.002710
      1.22296      1.06245      2.42118         0.000238      0.003514      0.000953
     -0.07972      4.17185     19.85276        -0.001294     -0.000847      0.001851
      3.65550      2.49593      1.07731         0.001929     -0.000799     -0.007696
      2.35945      3.64717     15.83028         0.003328      0.001741     -0.001296
      1.18758      3.07513      5.22302        -0.002822      0.000088      0.001020
      3.00363      0.06286      5.41458         0.000217     -0.000170     -0.000835
      0.51780      6.64202     15.77435        -0.002921     -0.001938      0.001669
 -----------------------------------------------------------------------------------
    total drift:                                0.004904     -0.010556     -0.064293
```

The levels, in eV, are:

```
on the mesh  k = 0.5000 0.5000 0.0000  highest filled 1.6855  lowest empty 5.4598
on the mesh  k = 0.0000 0.0000 0.0000  highest filled 1.2828  lowest empty 4.9765
```

The gap is 4.9765 − 1.6855 = 3.2910 eV.

Step 3:

```
point 1
DAV:  13    -0.601772146670E+03    0.25672E-05   -0.30247E-06  2392   0.251E-02
   1 F= -.60177215E+03 E0= -.60177215E+03  d E =-.201368E-14
  in kB     -27.41616   -23.40279  -130.97270    -3.76113    -4.11634     3.80152
  largest force 1392.1 meV/Å
point 2
DAV:  15    -0.602739612532E+03   -0.84983E-06   -0.27024E-05  4000   0.339E-02
   1 F= -.60273961E+03 E0= -.60273961E+03  d E =-.307880E-19
  in kB      -2.90240    -2.75524   -44.57315     0.47693     0.95100    -0.57978
  largest force 337.6 meV/Å
point 3
DAV:  13    -0.602870957397E+03    0.40921E-06   -0.73447E-06  2968   0.378E-02
   1 F= -.60287096E+03 E0= -.60287096E+03  d E =-.523862E-18
  in kB      -5.50107    -6.08253   -41.15033     0.23333     0.19421     0.88575
  largest force 318.7 meV/Å
point 4
DAV:  15    -0.602926111467E+03   -0.28563E-06   -0.57737E-06  2496   0.290E-02
   1 F= -.60292611E+03 E0= -.60292611E+03  d E =-.296402E-11
  in kB      -3.23631    -5.70476   -36.57055     0.56401    -1.36142     0.65510
  largest force 412.0 meV/Å
point 5
DAV:  17    -0.602970645549E+03   -0.18605E-05   -0.15402E-05  3128   0.277E-02
   1 F= -.60297065E+03 E0= -.60297065E+03  d E =-.127665E-10
  in kB      -4.55758    -5.82799   -32.40367     0.60818    -1.35954    -0.02352
  largest force 326.0 meV/Å
point 6
DAV:  23    -0.602999805516E+03   -0.33624E-06   -0.19548E-06  2160   0.187E-02
   1 F= -.60299981E+03 E0= -.60299981E+03  d E =-.197346E-15
  in kB      -1.05291    -1.36656   -22.71372     0.15356    -0.91257    -0.32784
  largest force 373.1 meV/Å
point 7
DAV:  34    -0.603025623441E+03   -0.19383E-06   -0.14258E-06  1776   0.150E-02
   1 F= -.60302562E+03 E0= -.60302562E+03  d E =-.115840E-18
  in kB      -3.70657    -7.05209   -23.31234     1.56965    -1.49302    -0.34239
  largest force 573.8 meV/Å
point 8
DAV:  17    -0.603039905261E+03    0.10836E-05   -0.16220E-05  3472   0.239E-02
   1 F= -.60303991E+03 E0= -.60303991E+03  d E =-.495490E-19
  in kB      -2.09054    -4.99673   -22.08367     1.20830    -0.40555    -0.41648
  largest force 479.2 meV/Å
point 9
DAV:  21    -0.603010014296E+03   -0.21362E-05   -0.44959E-06  2392   0.223E-02
   1 F= -.60301001E+03 E0= -.60301001E+03  d E =-.214214E-12
  in kB      -8.97765    -3.91283   -23.48654     1.06619     0.09671    -1.19833
  largest force 867.1 meV/Å
point 10
DAV:   5    -0.603051310018E+03   -0.30120E-06   -0.31072E-06  2352   0.228E-02
   1 F= -.60305131E+03 E0= -.60305131E+03  d E =-.919454E-19
  in kB       0.02273     1.81911   -19.11828    -0.92346     1.23204    -0.17332
  largest force 531.4 meV/Å
point 11
DAV:  16    -0.603059183321E+03    0.13138E-05   -0.15569E-06  2160   0.202E-02
   1 F= -.60305918E+03 E0= -.60305918E+03  d E =-.517839E-22
  in kB      -1.65312    -2.50945   -22.52213     0.38771    -1.37377    -0.13342
  largest force 539.8 meV/Å
point 12
DAV:  13    -0.603073340715E+03   -0.37585E-06   -0.22176E-05  4008   0.524E-02
   1 F= -.60307334E+03 E0= -.60307334E+03  d E =-.520905E-22
  in kB      -2.59356    -4.42789   -21.28501     1.20351    -1.09124    -0.69241
  largest force 379.5 meV/Å
point 13
DAV:  13    -0.603086592327E+03    0.89512E-06   -0.18367E-05  3712   0.372E-02
   1 F= -.60308659E+03 E0= -.60308659E+03  d E =-.443217E-27
  in kB      -0.83148    -1.68912   -19.03617    -0.09532     0.49562    -0.37027
  largest force 280.2 meV/Å
point 14
DAV:  15    -0.603092716512E+03   -0.13257E-05   -0.33387E-06  2240   0.276E-02
   1 F= -.60309272E+03 E0= -.60309272E+03  d E =-.117193E-20
  in kB      -2.68071    -2.42269   -20.28305    -0.11889    -0.25285    -0.19733
  largest force 348.3 meV/Å
point 15
DAV:  13    -0.603094341512E+03   -0.17188E-05   -0.29129E-06  2384   0.391E-02
   1 F= -.60309434E+03 E0= -.60309434E+03  d E =-.386390E-16
  in kB      -0.78624    -3.62557   -20.02307     0.92954    -2.66276    -0.44055
  largest force 507.3 meV/Å
point 16
DAV:  12    -0.603107288840E+03    0.59199E-06   -0.10834E-05  2872   0.312E-02
   1 F= -.60310729E+03 E0= -.60310729E+03  d E =-.253769E-20
  in kB      -1.28382    -1.86344   -17.52383     0.30315    -0.44119    -0.30315
  largest force 188.9 meV/Å
point 17
DAV:  15    -0.603099405610E+03    0.25883E-05   -0.61096E-06  2520   0.269E-02
   1 F= -.60309941E+03 E0= -.60309941E+03  d E =-.126463E-23
  in kB      -3.42625    -2.69751   -18.68625     0.10507     0.88615    -0.31402
  largest force 420.8 meV/Å
point 18
DAV:  15    -0.603111486301E+03    0.13142E-05   -0.82069E-06  2704   0.279E-02
   1 F= -.60311149E+03 E0= -.60311149E+03  d E =-.478257E-18
  in kB      -1.51676    -1.03917   -17.39542    -0.43629    -0.39433     0.26004
  largest force 175.9 meV/Å
```

The last point's cell, positions and forces are:

```
  volume of cell :      893.21
      direct lattice vectors                 reciprocal lattice vectors
     4.930352044  0.066857349  0.051451254     0.202640839  0.006891656  0.008718270
    -0.297806997  8.317614191  0.347055649    -0.001681864  0.119945202  0.005305239
    -0.901381586 -0.973345617 21.720443501    -0.000453141 -0.001932845  0.045934155

 POSITION                                       TOTAL-FORCE (eV/Angst)
 -----------------------------------------------------------------------------------
     -0.28193      5.64913     13.20769        -0.016327      0.006225     -0.007087
      1.43023      2.72644      9.07919         0.004038     -0.012123      0.006266
      0.91924      0.17975      9.72020        -0.005241      0.026121      0.029712
      2.23705      1.51492     12.89295         0.046757     -0.026548      0.010256
      0.17611      2.13341     11.32225        -0.026481      0.001521     -0.124209
      3.61235      5.29734     10.84509         0.017697     -0.006227      0.068826
      3.91821      1.85399      9.02020        -0.003822      0.009122     -0.003065
      2.20775      4.77733     13.02235        -0.008901     -0.012330      0.005338
      2.76811      7.29845     12.33788        -0.005698      0.001409     -0.028095
      1.66073      6.20253      9.32132         0.003121     -0.012597     -0.005714
      4.13180      6.84610      8.71694        -0.013550     -0.001855     -0.004433
     -0.12576      0.54633     13.46343        -0.011049     -0.025502      0.008713
      0.33564      3.11923     13.75191        -0.028500      0.120778      0.094712
      3.33011      4.38261      8.38647         0.005909     -0.017826      0.003281
      2.71539      2.41026      6.74099         0.005810      0.010021      0.036968
      1.00828      5.06904     15.41561         0.000847     -0.017479     -0.005592
      2.40155      7.62888     15.17513         0.000312     -0.002634     -0.007034
      1.43255     -0.19402      7.14565         0.011672      0.011888     -0.016446
      0.41828      2.23874      2.23828        -0.011698     -0.011428     -0.008104
      0.91584      6.37428     20.11365        -0.017099      0.005036      0.001509
      0.44136      3.56344     20.68594         0.015635     -0.038960      0.003770
      2.20692      5.93584      2.35580         0.010450     -0.021519     -0.009579
      0.28257      6.61816      0.63573        -0.051126      0.055480     -0.158952
      3.46004      0.73926     21.39529         0.019803     -0.021693      0.104432
      3.30838      5.23743     19.78760         0.002767      0.004471      0.007727
      2.91943      0.87199      1.93457         0.001953      0.001785      0.000628
      3.17445      3.73662      1.33934        -0.006917      0.014264     -0.002040
      1.48637      1.38876     19.70459        -0.021386      0.021491      0.010709
      3.95486      2.05296     19.13678        -0.011685     -0.000589      0.001549
     -0.25776      5.21332      2.84117         0.009548     -0.003258      0.006396
      0.37323      7.71729      3.03390         0.010441      0.002087      0.034069
      3.24055     -0.46203     19.07222        -0.011350      0.025739     -0.004598
      2.05693      6.07077     17.67420         0.006130      0.011042      0.010745
      1.61173      1.30395      4.56358        -0.001638     -0.007571     -0.014669
      2.79119      3.83056      3.98195         0.010176      0.000502     -0.014086
      0.91074      3.47268     18.05402        -0.011655     -0.007117      0.020113
      0.69243      7.41322      8.85117        -0.006405     -0.023373     -0.025918
      0.82326      4.65781     13.84990         0.008845     -0.000409      0.003652
      2.84924      2.84109      8.31053        -0.009017     -0.014582     -0.017018
      0.64925      1.82502     12.83664         0.003839     -0.093229     -0.032282
      3.18747      5.68921      9.33232        -0.006913      0.037270     -0.042020
      0.38989      1.70281      9.78029         0.004023      0.027825      0.011847
      3.29901      5.76903     12.35996         0.016135     -0.019525     -0.014412
      0.50093      2.62453     19.34024         0.008564      0.004868     -0.002217
      3.17646      4.67891      2.68483        -0.000954      0.008327      0.006550
      2.29221      6.38799     19.25564         0.009521      0.017664     -0.008559
      0.66271      6.36604      2.18755         0.034529     -0.053027      0.118192
      3.02571      0.94132     19.84954         0.002308     -0.012661     -0.064932
      3.13140      0.08494     13.35671         0.011761      0.027754      0.026072
      1.43299      0.95221      2.85244         0.006067     -0.002401     -0.001864
     -0.18814      5.17832     20.74123        -0.014666      0.046762     -0.002220
      3.91119      2.16439      1.28957         0.027323     -0.039638     -0.016253
      2.42187      4.08519     16.84628         0.015578     -0.011513     -0.013061
      1.30230      3.34627      5.27247        -0.012581      0.012234      0.011482
      3.00671      0.36404      5.98957        -0.004774     -0.001222      0.013924
      0.73337      7.09338     16.22961        -0.012126      0.007151     -0.002977
 -----------------------------------------------------------------------------------
    total drift:                               -0.018217     -0.002303     -0.005819
```

The levels, in eV, are:

```
on the mesh  k = 0.5000 0.0000 0.0000  highest filled 1.2600  lowest empty 5.1977
on the mesh  k = 0.0000 0.0000 0.0000  highest filled 0.9422  lowest empty 4.6902
```

The gap is 4.6902 − 1.2600 = 3.4302 eV.

The table follows the longest of each kind of bond that the unstrained crystal has, which are the contacts within 1.2 times an atom's nearest distance and under 1 Å longer than the sum of the covalent radii, or else under 1.1 times that sum, counting only a cation's distances to anions. Together, the steps are:

| strain (%) | stress (GPa) | energy (meV/atom) | volume (Å³/atom) | space group | gap on the mesh (eV) | longest Ge–O (Å) | longest Si–O (Å) | longest Sn–O (Å) |
| --- | --- | --- | --- | --- | --- | --- | --- | --- |
| 0.00 | 0.014 | 0.00 | 14.173 | P1 | 3.336 | 1.772 | 1.648 | 2.243 |
| 4.00 | 1.281 | 2.40 | 14.646 | P1 | 3.302 | 1.768 | 1.643 | 2.236 |
| 8.16 | 1.854 | 8.38 | 15.256 | P1 | 3.291 | 1.762 | 1.643 | 2.233 |
| 12.53 | 1.572 | 13.63 | 15.950 | P1 | 3.430 | 1.762 | 1.643 | 2.243 |

At step 3 the atoms were still moving when the relaxation stopped, with a force of 176 meV/Å, so that row is no relaxed state. In the relaxed steps the other five stresses stay within 0.010 GPa of the unstrained cell's. The first step's rise in stress over its strain is 31.7 GPa, where the elastic tensor, calculated separately, gives 37.7 for a very small one. The work of a step is the mean of stress times volume at its two ends, times its logarithmic strain, summed over the components. Up to step 2 that comes to 8.1 meV per atom, against a rise in energy of 8.4.

The stress was at its highest in the last relaxed step, and the next step did not settle, so that stress, 1.85 GPa at a strain of 8.2%, is only a lower bound on this path's strength.

### The shear on (0 0 −1) along [1 0 0]

In Cartesian axes the plane's normal is (0.00, 0.00, -1.00), and the side that it faces slides along (1.00, 0.00, 0.00). Each step adds a strain of 5.3% to the last cell.

Step 1:

```
point 1
DAV:  13    -0.603112753849E+03    0.16561E-05   -0.10444E-06  2352   0.196E-02
   1 F= -.60311275E+03 E0= -.60311275E+03  d E =-.196143E-15
  in kB       6.01982    -5.26681    -9.33508   -19.10012     7.94718    57.89079
  largest force 1654.2 meV/Å
point 2
DAV:  12    -0.603691125966E+03    0.12497E-05   -0.11035E-05  3080   0.310E-02
   1 F= -.60369113E+03 E0= -.60369113E+03  d E =-.515270E-18
  in kB      -0.46455    -2.58433    -1.50727     0.71475    -0.09245     8.23804
  largest force 244.2 meV/Å
point 3
DAV:  14    -0.603699867013E+03   -0.11007E-05   -0.13029E-05  3192   0.247E-02
   1 F= -.60369987E+03 E0= -.60369987E+03  d E =-.148397E-25
  in kB      -1.59228    -2.07029     0.24657     0.95066    -1.11175    10.61493
  largest force 243.1 meV/Å
point 4
DAV:  13    -0.603715667319E+03   -0.22325E-05   -0.26177E-05  4392   0.309E-02
   1 F= -.60371567E+03 E0= -.60371567E+03  d E =-.420399E-25
  in kB      -2.61050    -1.17699    -2.21364    -0.27762     0.04908    12.63520
  largest force 126.5 meV/Å
point 5
DAV:  13    -0.603707424173E+03   -0.89907E-06   -0.32067E-06  2328   0.305E-02
   1 F= -.60370742E+03 E0= -.60370742E+03  d E =-.376649E-23
  in kB      -2.32760    -2.63078    -3.99107    -0.46658     0.71688    12.10579
  largest force 237.1 meV/Å
point 6
DAV:  12    -0.603722515182E+03    0.14297E-06   -0.26390E-06  2512   0.199E-02
   1 F= -.60372252E+03 E0= -.60372252E+03  d E =-.509188E-27
  in kB      -2.06082    -1.98932    -1.76114     0.10145    -0.20079    11.64776
  largest force 25.8 meV/Å
point 7
DAV:  11    -0.603723544628E+03   -0.15760E-05   -0.13266E-05  3488   0.335E-02
   1 F= -.60372354E+03 E0= -.60372354E+03  d E =-.919077E-26
  in kB      -2.12408    -2.29615    -2.24223     0.00187    -0.01306    11.56965
  largest force 36.7 meV/Å
point 8
DAV:  13    -0.603720416021E+03   -0.24986E-06   -0.26999E-06  2448   0.167E-02
   1 F= -.60372042E+03 E0= -.60372042E+03  d E =-.203730E-27
  in kB      -2.89907    -2.72552    -3.45279    -0.14832     0.19369    11.46995
  largest force 67.8 meV/Å
point 9
DAV:  12    -0.603724087214E+03   -0.36081E-06   -0.17407E-06  2248   0.172E-02
   1 F= -.60372409E+03 E0= -.60372409E+03  d E =-.102042E-26
  in kB      -2.04746    -2.05008    -2.22223    -0.03893    -0.01399    11.58386
  largest force 15.8 meV/Å
```

The last point's cell, positions and forces are:

```
  volume of cell :      787.48
      direct lattice vectors                 reciprocal lattice vectors
     4.979528755 -0.033485571  0.002364969     0.200887785  0.011377841  0.023040085
    -0.466902310  8.202180651  0.020480295     0.000814620  0.121936976  0.011291142
    -2.111206076 -1.771420192 19.282500885    -0.000025504 -0.000130907  0.051845675

 POSITION                                       TOTAL-FORCE (eV/Angst)
 -----------------------------------------------------------------------------------
     -1.62035      5.31571     11.58599        -0.002782     -0.001317      0.000976
      1.57050      1.64706      8.64574        -0.001084     -0.003820     -0.002768
      0.30789      7.38115      8.20637        -0.000385      0.002804      0.001421
      1.28297      1.40045     12.25662        -0.000991      0.000114     -0.000529
     -0.25119      0.57083     10.21923        -0.000814     -0.000866     -0.001059
      2.72971      5.83240      9.12791         0.000557     -0.000659      0.000229
     -0.91385      1.14289      7.76044        -0.001195     -0.001599      0.000873
      0.88084      4.73104     10.68101        -0.003313     -0.002193      0.002700
      2.09214     -0.98882     11.07604        -0.000662      0.000279     -0.000050
      1.20546      5.17974      7.07310         0.004387     -0.000044     -0.001993
      3.70765      5.90016      6.69107         0.000023     -0.002427      0.000364
     -1.10826      0.49154     12.70630        -0.000391     -0.001887     -0.000285
     -0.76532      2.84240     11.44750        -0.001641      0.002251      0.001734
      3.16052      3.57500      7.85328        -0.001335     -0.003609      0.000821
      2.23764      1.81282      6.07340         0.004526     -0.000261      0.001620
      0.20561      4.57918     13.24914         0.001452      0.000264     -0.001031
      1.71222     -0.95647     13.95226        -0.000051      0.001226     -0.001890
      0.70279      7.33117      5.56114        -0.002953      0.001299     -0.002665
      4.59864      2.24351      2.07678        -0.005699      0.000655      0.001287
      0.32979      4.93244     18.43324         0.004367     -0.000258     -0.003244
     -0.33989      2.28575     17.79800        -0.001645     -0.000672      0.001762
      1.78883      6.24101      2.64598         0.000099     -0.000869     -0.003902
      0.29904      5.39374      0.60495        -0.000180      0.004134     -0.003359
      2.10464      0.94979     18.63494        -0.000555     -0.000479      0.001294
      2.71870      4.26125     17.26083        -0.000410      0.001122     -0.001850
      2.12772      1.42488      0.73882        -0.003523      0.002302      0.002043
      2.65794      4.12370      1.42627        -0.003438     -0.003310      0.000404
      0.53038      0.15210     16.62172         0.001026     -0.000278      0.001596
      3.03934      0.84450     16.22008         0.000564     -0.001910      0.000925
      4.27363      5.48116      3.01970         0.001371     -0.002229      0.000256
     -0.18894      7.74929      1.67113        -0.002480      0.002788      0.009273
      2.43334     -1.42867     17.50628        -0.000327     -0.001732      0.001957
      0.79844      5.06234     15.80041        -0.001190      0.002160      0.001626
      1.57252      1.28476      3.60118         0.007277      0.005591     -0.005407
      2.33505      4.04976      4.11228         0.000687      0.004053     -0.001618
      0.00222      2.32721     15.12665         0.000669     -0.000097      0.001170
      0.25153      6.49630      6.83269        -0.001373      0.000177     -0.000021
     -0.31019      4.36850     11.72833         0.002632      0.000728     -0.002262
      2.74658      2.03641      7.59407         0.000330      0.001413      0.000569
     -0.22294      1.33664     11.63978         0.001109     -0.001395      0.001355
      2.70445      5.10992      7.68714        -0.001449      0.001338      0.000106
      0.30506      0.63005      8.70791         0.001995      0.002726     -0.001682
      2.13896      5.76181     10.62288         0.000675     -0.001010      0.000417
     -0.43094      1.46520     16.38139         0.000564      0.000133     -0.001436
      2.75608      4.92140      2.86116        -0.002864      0.003916      0.001223
      1.43453      5.26509     17.27547        -0.002606     -0.001900      0.003602
      0.30332      6.24167      1.98647         0.001653     -0.001764     -0.000174
      2.02658      0.11067     17.24665         0.000867      0.001468     -0.002228
      2.20909     -0.07897     12.57624        -0.000956     -0.001354      0.002263
      0.93711      1.12062      1.99168         0.001748     -0.003063     -0.009979
     -0.99625      3.78773     18.36317         0.008032     -0.001728      0.013509
      3.38284      2.64682      0.87322         0.004800      0.000883     -0.005464
      1.59310      3.42985     14.46869         0.003778      0.002041      0.000211
      0.79741      2.94364      4.87434        -0.000947      0.002388      0.001119
      2.85476      0.05786      4.83498        -0.003752     -0.003851     -0.003047
     -0.47991      6.27221     14.53978        -0.004197     -0.001673     -0.000761
 -----------------------------------------------------------------------------------
    total drift:                                0.030234      0.007030      0.022452
```

The levels, in eV, are:

```
on the mesh  k = 0.5000 0.5000 0.0000  highest filled 2.4044  lowest empty 6.5880
on the mesh  k = 0.0000 0.0000 0.0000  highest filled 2.1732  lowest empty 5.7044
```

The gap is 5.7044 − 2.4044 = 3.3000 eV.

Step 2:

```
point 1
DAV:  20    -0.602646574506E+03   -0.18068E-06   -0.34394E-06  2224   0.268E-02
   1 F= -.60264657E+03 E0= -.60264657E+03  d E =-.111929E-22
  in kB       4.10164    -4.42270   -10.36270   -19.27410     6.87364    70.74475
  largest force 1646.1 meV/Å
point 2
DAV:  14    -0.603250739542E+03    0.18433E-05   -0.25708E-06  2304   0.344E-02
   1 F= -.60325074E+03 E0= -.60325074E+03  d E =-.447968E-13
  in kB       0.58579    -1.67166     0.67323     0.38232    -0.61760    20.21736
  largest force 254.6 meV/Å
point 3
DAV:  15    -0.603260378396E+03   -0.15440E-05   -0.19896E-05  3568   0.242E-02
   1 F= -.60326038E+03 E0= -.60326038E+03  d E =-.293732E-23
  in kB      -1.58238    -1.95392    -1.23066     0.38397    -0.37574    22.30233
  largest force 132.9 meV/Å
point 4
DAV:  13    -0.603268303580E+03    0.77351E-06   -0.12199E-06  2320   0.203E-02
   1 F= -.60326830E+03 E0= -.60326830E+03  d E =-.697112E-22
  in kB      -2.65754    -1.74650    -2.45983    -0.27527     0.04208    23.61607
  largest force 93.3 meV/Å
point 5
DAV:  13    -0.603270933986E+03   -0.32211E-06   -0.83479E-07  2192   0.153E-02
   1 F= -.60327093E+03 E0= -.60327093E+03  d E =-.364079E-19
  in kB      -1.72888    -2.01022    -2.19247     0.01602    -0.07769    22.77564
  largest force 36.2 meV/Å
point 6
DAV:  10    -0.603271778744E+03    0.24084E-05   -0.14624E-05  3096   0.277E-02
   1 F= -.60327178E+03 E0= -.60327178E+03  d E =-.498531E-19
  in kB      -2.17336    -2.09445    -1.96533     0.01489    -0.10676    22.79421
  largest force 13.4 meV/Å
point 7
DAV:  11    -0.603271625586E+03    0.75379E-08   -0.21663E-06  2128   0.252E-02
   1 F= -.60327163E+03 E0= -.60327163E+03  d E =-.643799E-22
  in kB      -2.06082    -2.05055    -1.95883     0.04170    -0.11406    22.95557
  largest force 11.9 meV/Å
point 8
DAV:  10    -0.603271804040E+03   -0.28972E-06   -0.41827E-06  2080   0.257E-02
   1 F= -.60327180E+03 E0= -.60327180E+03  d E =-.178102E-21
  in kB      -2.02530    -2.04510    -2.04466    -0.00094    -0.08640    22.93148
  largest force 10.1 meV/Å
point 9
DAV:  10    -0.603271755107E+03   -0.15592E-06   -0.41587E-06  1928   0.258E-02
   1 F= -.60327176E+03 E0= -.60327176E+03  d E =-.209664E-21
  in kB      -2.09378    -2.09563    -2.04749     0.01136    -0.09575    22.93388
  largest force 18.4 meV/Å
point 10
DAV:   7    -0.603271524861E+03    0.23957E-05   -0.16713E-05  3568   0.340E-02
   1 F= -.60327152E+03 E0= -.60327152E+03  d E =-.331019E-21
  in kB      -2.14671    -2.25200    -2.15871    -0.03747    -0.04438    22.93696
  largest force 43.0 meV/Å
point 11
DAV:   7    -0.603271765407E+03    0.39387E-06   -0.34381E-06  2256   0.247E-02
   1 F= -.60327177E+03 E0= -.60327177E+03  d E =-.377254E-21
  in kB      -2.11584    -2.10480    -2.13480    -0.01353    -0.08198    22.91355
  largest force 11.1 meV/Å
```

The last point's cell, positions and forces are:

```
  volume of cell :      786.49
      direct lattice vectors                 reciprocal lattice vectors
     4.975632173 -0.068083283  0.002308300     0.201138399  0.012755419  0.033679600
    -0.524671900  8.188400566  0.032220748     0.001666756  0.122186919  0.011143781
    -3.124781355 -1.718725652 19.312479324    -0.000026822 -0.000205380  0.051757373

 POSITION                                       TOTAL-FORCE (eV/Angst)
 -----------------------------------------------------------------------------------
     -2.26668      5.30791     11.59904        -0.001723      0.002729      0.000226
      1.12995      1.61693      8.70491         0.007978     -0.005541     -0.005267
     -0.21445      7.36311      8.24735         0.000572      0.002074     -0.000239
      0.66894      1.42167     12.30478        -0.000688      0.001467     -0.003949
     -0.76144      0.55018     10.24319        -0.002486      0.000291     -0.006925
      2.15441      5.85270      9.15764        -0.003689      0.000967      0.003053
     -1.34804      1.18470      7.79943        -0.006320     -0.000972      0.002647
      0.23733      4.75726     10.67360        -0.002932     -0.004527      0.002155
      1.53206     -0.97034     11.08584        -0.001824     -0.001475      0.000719
      0.70934      5.16017      7.08825        -0.002145     -0.000294      0.004025
      3.21078      5.87126      6.72799         0.000193     -0.001994      0.001331
     -1.72349      0.51998     12.71660        -0.001489      0.000124     -0.002633
     -1.37587      2.83670     11.40688        -0.002628      0.001034     -0.000147
      2.67398      3.57899      7.93972        -0.001682     -0.000808      0.001539
      1.82971      1.82187      6.12021         0.001219      0.000014      0.002875
     -0.47272      4.56417     13.25016        -0.000432      0.000071      0.003023
      1.02983     -0.95396     13.95101        -0.000518      0.000331     -0.000233
      0.25373      7.33112      5.60962        -0.001075     -0.000070      0.003678
     -0.46427      2.28202      2.05231        -0.000271      0.000099      0.001439
     -0.63679      4.92305     18.48726         0.001157      0.004999     -0.000068
     -1.32042      2.29085     17.86245         0.000556      0.002152     -0.000464
      1.69067      6.23913      2.64533         0.004063     -0.000413      0.000175
      0.25723      5.36939      0.60014        -0.000484     -0.001356      0.004769
      1.08961      0.98869     18.66972         0.004741     -0.000897     -0.002359
      1.76200      4.27951     17.31121        -0.002230      0.000713     -0.000600
      2.05370      1.43670      0.71506         0.004190      0.001768     -0.004992
      2.58446      4.12686      1.39933         0.003321      0.000536      0.001362
     -0.42195      0.16153     16.64906        -0.001020      0.001238      0.001711
      2.08660      0.85562     16.26278        -0.000978      0.002368      0.002009
     -0.80268      5.51183      3.00891         0.003495      0.001750     -0.003125
     -0.29699      7.72741      1.63327         0.001946     -0.000788     -0.001103
      1.49447     -1.39728     17.57865         0.001375      0.000569     -0.002669
     -0.11939      5.07919     15.84399         0.000906      0.000310     -0.003533
      1.41658      1.27862      3.59390         0.002446     -0.000009      0.003773
      2.17965      4.02397      4.07736        -0.003857     -0.000612     -0.002766
     -0.89746      2.36393     15.19831        -0.000221     -0.000772      0.000756
     -0.23471      6.48831      6.86435         0.000180     -0.000053     -0.002550
     -0.94978      4.36614     11.71615         0.003922     -0.001679     -0.003871
      2.29883      2.03474      7.65403        -0.007845      0.003696      0.003682
     -0.81973      1.34338     11.64760        -0.003444     -0.001382      0.007957
      2.19698      5.10203      7.73145         0.000954     -0.000920     -0.003412
     -0.15449      0.62338      8.74952         0.008126      0.000667      0.000315
      1.51286      5.76792     10.63346         0.001079      0.002122     -0.004725
     -1.37118      1.48805     16.42918         0.000933      0.004228     -0.002248
      2.64544      4.90821      2.85008         0.000051     -0.005687      0.001778
      0.47019      5.27542     17.33742        -0.002104     -0.002173     -0.000252
      0.21065      6.23097      1.97300        -0.004199      0.001110      0.001968
      1.06763      0.13054     17.29107         0.003892     -0.002149     -0.004190
      1.58304     -0.07125     12.59813        -0.004275     -0.000691      0.000877
      0.85392      1.12270      1.95722        -0.003255     -0.000764      0.004209
     -1.97827      3.79731     18.42410         0.005302     -0.003117     -0.005740
      3.31607      2.65252      0.84377        -0.004218      0.001429      0.007421
      0.76885      3.40918     14.60090        -0.002074     -0.000798     -0.000134
      0.55223      2.97426      4.77138         0.009000     -0.001437      0.000527
      2.53003      0.03932      4.96044        -0.004713      0.002287     -0.002297
     -1.26334      6.27400     14.46514         0.003221      0.000239      0.000490
 -----------------------------------------------------------------------------------
    total drift:                               -0.037088      0.028493     -0.023891
```

The levels, in eV, are:

```
on the mesh  k = 0.5000 0.5000 0.0000  highest filled 2.5170  lowest empty 6.6781
on the mesh  k = 0.0000 0.0000 0.0000  highest filled 2.2306  lowest empty 5.7256
```

The gap is 5.7256 − 2.5170 = 3.2086 eV.

Step 3:

```
point 1
DAV:  13    -0.601896734067E+03    0.15962E-05   -0.18523E-06  2352   0.231E-02
   1 F= -.60189673E+03 E0= -.60189673E+03  d E =-.585501E-22
  in kB       2.06061    -3.56365   -10.10377   -19.22142     5.52660    82.20501
  largest force 1640.8 meV/Å
point 2
DAV:  14    -0.602533193165E+03    0.34895E-06   -0.23296E-06  2344   0.261E-02
   1 F= -.60253319E+03 E0= -.60253319E+03  d E =-.576243E-26
  in kB      -0.40814    -0.92115     2.18975    -0.03546    -0.73996    32.15267
  largest force 234.5 meV/Å
point 3
DAV:  14    -0.602543228291E+03   -0.27871E-05   -0.18675E-05  3448   0.302E-02
   1 F= -.60254323E+03 E0= -.60254323E+03  d E =-.172353E-24
  in kB      -1.14341    -2.74101    -0.76554     0.56386    -0.38781    30.90183
  largest force 282.0 meV/Å
point 4
DAV:  13    -0.602558232225E+03   -0.12048E-05   -0.16096E-05  3408   0.260E-02
   1 F= -.60255823E+03 E0= -.60255823E+03  d E =-.692313E-14
  in kB      -4.08941    -2.21763    -3.40386    -0.32510     0.07601    30.88522
  largest force 159.2 meV/Å
point 5
DAV:  12    -0.602566211513E+03   -0.18133E-05   -0.94721E-06  2816   0.247E-02
   1 F= -.60256621E+03 E0= -.60256621E+03  d E =-.208276E-11
  in kB      -1.75312    -1.99217    -1.87747     0.17716    -0.00973    30.09738
  largest force 67.2 meV/Å
point 6
DAV:  11    -0.602568380420E+03    0.88468E-07   -0.28327E-06  2272   0.309E-02
   1 F= -.60256838E+03 E0= -.60256838E+03  d E =-.558295E-11
  in kB      -2.03413    -2.19591    -1.73548     0.10112    -0.13737    30.08661
  largest force 45.5 meV/Å
point 7
DAV:  12    -0.602568683575E+03    0.14681E-05   -0.44011E-06  2344   0.283E-02
   1 F= -.60256868E+03 E0= -.60256868E+03  d E =-.179522E-30
  in kB      -2.36054    -2.56877    -2.32665    -0.00518    -0.15377    30.07640
  largest force 52.6 meV/Å
point 8
DAV:  12    -0.602569876068E+03   -0.84345E-06   -0.58777E-06  2496   0.289E-02
   1 F= -.60256988E+03 E0= -.60256988E+03  d E =-.228378E-27
  in kB      -2.77002    -2.66031    -2.73801    -0.06964    -0.07919    29.95352
  largest force 75.3 meV/Å
point 9
DAV:  12    -0.602571652519E+03   -0.10259E-05   -0.76066E-06  2608   0.293E-02
   1 F= -.60257165E+03 E0= -.60257165E+03  d E =-.133311E-24
  in kB      -2.39341    -2.36809    -2.45314    -0.10084     0.04035    29.65369
  largest force 65.2 meV/Å
point 10
DAV:  17    -0.602566882768E+03    0.13464E-05   -0.19171E-05  3936   0.657E-02
   1 F= -.60256688E+03 E0= -.60256688E+03  d E =-.459807E-22
  in kB      -3.11255    -2.83650    -2.62053     0.00629     0.27278    28.35925
  largest force 134.8 meV/Å
point 11
DAV:  17    -0.602556590585E+03    0.56862E-07   -0.22345E-06  2208   0.529E-02
   1 F= -.60255659E+03 E0= -.60255659E+03  d E =-.253918E-21
  in kB      -3.74254    -3.50490    -3.26753     0.00199     0.48026    27.16435
  largest force 255.2 meV/Å
point 12
DAV:  20    -0.602569149842E+03    0.18983E-07   -0.20622E-06  2104   0.171E-02
   1 F= -.60256915E+03 E0= -.60256915E+03  d E =-.173737E-19
  in kB      -0.56360    -0.80943    -0.93026     0.18515    -0.07119    28.41152
  largest force 102.3 meV/Å
point 13
DAV:  11    -0.602571940601E+03    0.25159E-05   -0.98069E-06  3000   0.257E-02
   1 F= -.60257194E+03 E0= -.60257194E+03  d E =-.946854E-21
  in kB      -1.96568    -1.90180    -1.74573     0.18101     0.02397    28.44886
  largest force 63.7 meV/Å
point 14
DAV:  11    -0.602573002420E+03    0.48036E-06   -0.13380E-05  3120   0.303E-02
   1 F= -.60257300E+03 E0= -.60257300E+03  d E =-.603999E-21
  in kB      -2.10891    -2.13700    -2.09105    -0.01879    -0.05121    28.54506
  largest force 39.7 meV/Å
point 15
DAV:  12    -0.602569491269E+03   -0.10178E-05   -0.82735E-06  2784   0.247E-02
   1 F= -.60256949E+03 E0= -.60256949E+03  d E =-.298243E-19
  in kB      -1.78215    -2.05330    -1.98887    -0.21785    -0.16294    28.60921
  largest force 100.5 meV/Å
point 16
DAV:  12    -0.602573209927E+03   -0.89598E-06   -0.49310E-06  2464   0.208E-02
   1 F= -.60257321E+03 E0= -.60257321E+03  d E =-.592353E-21
  in kB      -1.89963    -1.84529    -1.89936    -0.05431    -0.06692    28.52019
  largest force 36.5 meV/Å
point 17
DAV:  10    -0.602573212865E+03   -0.64254E-07   -0.45065E-06  2368   0.160E-02
   1 F= -.60257321E+03 E0= -.60257321E+03  d E =-.158552E-20
  in kB      -2.05790    -2.01637    -1.93754    -0.01496    -0.04155    28.50232
  largest force 28.3 meV/Å
point 18
DAV:  12    -0.602573151673E+03    0.83065E-06   -0.16001E-06  2016   0.178E-02
   1 F= -.60257315E+03 E0= -.60257315E+03  d E =-.901272E-21
  in kB      -2.08408    -2.22346    -2.05700     0.04395    -0.03163    28.54943
  largest force 40.8 meV/Å
```

The last point's cell, positions and forces are:

```
  volume of cell :      802.47
      direct lattice vectors                 reciprocal lattice vectors
     4.978882050 -0.074872700  0.002247316     0.201025464  0.013080576  0.043297018
    -0.538490775  8.142971141  0.040085995     0.001842883  0.122873739  0.010853371
    -4.155258857 -1.686798206 19.802221465    -0.000026545 -0.000250220  0.050472500

 POSITION                                       TOTAL-FORCE (eV/Angst)
 -----------------------------------------------------------------------------------
     -2.86182      5.34462     11.92086         0.003285      0.002217      0.004085
      0.39732      1.63562      8.80771        -0.001725     -0.000281     -0.000367
     -0.84605      7.27027      8.58610         0.001722     -0.002351      0.002536
      0.04619      1.44737     12.59369        -0.000896      0.000586      0.002373
     -1.35782      0.57380     10.52716         0.003649      0.003921      0.004295
      1.55369      5.78057      9.47024         0.003657      0.000452     -0.012276
      2.89126      0.95542      8.09732        -0.003381      0.006085     -0.006238
     -0.35647      4.74749     11.04926        -0.004847     -0.001980     -0.007527
      0.95024     -0.91783     11.34681         0.001614     -0.000628      0.001679
      0.13097      5.10241      7.39272         0.003026     -0.002558     -0.000933
      2.63169      5.77998      7.03213        -0.001099     -0.001189      0.003006
     -2.34395      0.55144     13.00589         0.004568     -0.001460      0.000386
     -2.01413      2.85044     11.69055        -0.000026     -0.015885     -0.007639
      2.09357      3.50475      8.24041         0.001184      0.002391     -0.000271
      1.37980      1.85036      6.27289        -0.003068     -0.001124      0.012740
     -1.17196      4.51998     13.61303         0.003070     -0.002457      0.009976
      0.38424     -0.94564     14.20986         0.002885      0.005254      0.001383
     -0.32816      7.31158      5.96188         0.002364      0.007104     -0.011997
     -0.28063      2.44338      2.01797         0.011854     -0.016803      0.000027
     -1.58778      4.91455     18.84976        -0.000772      0.004013     -0.001398
     -2.24588      2.25483     18.34173        -0.000676      0.001952     -0.002501
      1.71873      6.23771      2.60267         0.002115     -0.002186     -0.003413
      0.31959      5.39804      0.53578         0.002290     -0.003380     -0.004684
      0.16379      0.96410     19.13508        -0.003084     -0.001458      0.010296
      0.81756      4.19620     17.73211        -0.000900      0.008344      0.000468
      2.23923      1.40469      0.88159        -0.001485      0.010108      0.010358
      2.67340      4.17451      1.29292         0.000334     -0.003107      0.002745
     -1.31917      0.14902     17.09767        -0.000964     -0.000259      0.000895
      1.18423      0.84618     16.72253        -0.000229      0.003984     -0.002777
     -0.77263      5.54070      2.94829        -0.001317      0.002502     -0.000461
     -0.25155      7.75816      1.59617         0.002756      0.013127      0.011631
      0.61937     -1.40471     18.01700        -0.002868      0.004097     -0.002277
     -0.95152      5.08649     16.20833         0.000879     -0.001039      0.002376
      1.24371      1.23904      3.74109        -0.011703      0.009813     -0.037877
      2.21134      3.95630      3.94465        -0.006567     -0.001759     -0.004163
     -1.78783      2.37117     15.67857        -0.002841     -0.003004      0.003569
     -0.82233      6.42131      7.18538        -0.003543     -0.002701      0.007130
     -1.57556      4.36339     12.05372         0.002756      0.010159      0.004340
      1.66584      1.99350      7.86128         0.009889     -0.000120     -0.002161
     -1.43783      1.36437     11.92908         0.002792      0.002246     -0.006326
      1.61113      5.02997      8.04632         0.003431     -0.000575      0.004734
     -0.82011      0.58561      9.00713        -0.003851     -0.003238      0.003389
      0.91168      5.75828     10.94811        -0.004115      0.001085      0.003531
     -2.27269      1.47490     16.89170         0.002776     -0.000021     -0.002840
      2.68285      4.91590      2.77159        -0.002489     -0.002691      0.000645
     -0.43899      5.23913     17.73485         0.000373     -0.004583     -0.002296
      0.24980      6.25245      1.91078        -0.003398     -0.004275      0.000601
      0.16564      0.11885     17.75092         0.001518     -0.002855     -0.000573
      0.96437     -0.04427     12.87790        -0.019139     -0.009901     -0.001873
      0.93291      1.16394      2.02914         0.004629      0.002985      0.009312
     -2.91453      3.77423     18.86027        -0.011852     -0.005519      0.010759
      3.44016      2.68255      0.83188        -0.005176     -0.002880     -0.002287
     -0.06893      3.34298     15.06677         0.003277      0.000838     -0.003004
      0.46441      3.10204      4.69316         0.009162      0.004775     -0.008285
      2.03465     -0.04777      5.29924         0.009288     -0.006169      0.003797
     -1.96110      6.29199     14.73570         0.000869      0.000397      0.003384
 -----------------------------------------------------------------------------------
    total drift:                                0.018589      0.007419      0.050373
```

The levels, in eV, are:

```
on the mesh  k = 0.5000 0.5000 0.0000  highest filled 2.5410  lowest empty 6.3533
on the mesh  k = 0.0000 0.0000 0.0000  highest filled 2.0422  lowest empty 5.5424
```

The gap is 5.5424 − 2.5410 = 3.0014 eV.

The table follows the longest of each kind of bond that the unstrained crystal has, which are the contacts within 1.2 times an atom's nearest distance and under 1 Å longer than the sum of the covalent radii, or else under 1.1 times that sum, counting only a cation's distances to anions. Together, the steps are:

| strain (%) | stress (GPa) | energy (meV/atom) | volume (Å³/atom) | space group | gap on the mesh (eV) | longest Ge–O (Å) | longest Si–O (Å) | longest Sn–O (Å) |
| --- | --- | --- | --- | --- | --- | --- | --- | --- |
| 0.00 | 0.000 | 0.00 | 14.173 | P1 | 3.336 | 1.772 | 1.648 | 2.243 |
| 5.33 | 1.158 | 2.69 | 14.062 | P1 | 3.300 | 1.774 | 1.650 | 2.252 |
| 10.64 | 2.291 | 10.77 | 14.044 | P1 | 3.209 | 1.775 | 1.651 | 2.263 |
| 15.96 | 2.855 | 23.25 | 14.330 | P1 | 3.001 | 1.774 | 1.654 | 2.263 |

At step 3 the atoms were still moving when the relaxation stopped, with a force of 41 meV/Å, so that row is no relaxed state. In the relaxed steps the other five stresses stay within 0.020 GPa of the unstrained cell's. The first step's rise in stress over its strain is 21.7 GPa, where the elastic tensor, calculated separately, gives 20.8 for a very small one. The work of a step is the mean of stress times volume at its two ends, times its logarithmic strain, summed over the components. Up to step 2 that comes to 10.8 meV per atom, against a rise in energy of 10.8.

The stress was at its highest in the last relaxed step, and the next step did not settle, so that stress, 2.29 GPa at a strain of 10.6%, is only a lower bound on this path's strength.

### All the loads

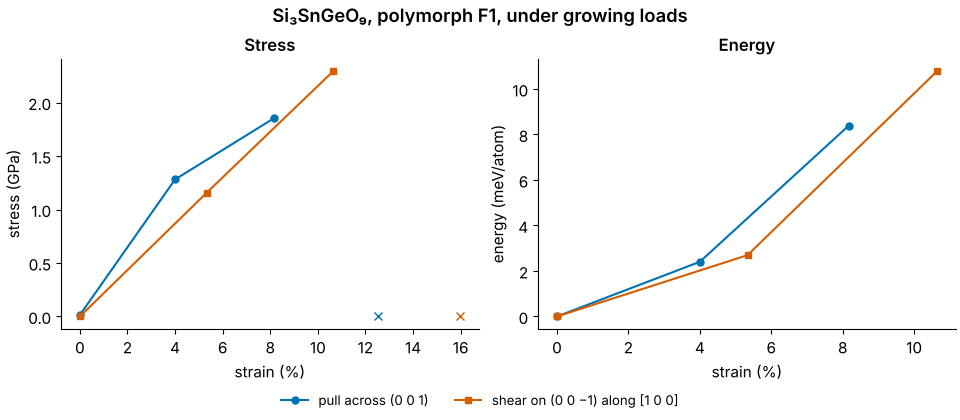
The stress (left) and the energy (right) of polymorph F1 along each load, with the other strains and the atoms relaxed at every step. A curve that ends without a peak gives only a lower bound on its strength. A cross at zero stress marks the strain of a further step, which isn't drawn since its atoms didn't settle.

In the pull across (0 0 1), the atoms were still moving when the last step stopped, with a force of 176 meV/Å. By then the volume had changed by +4.6% in that step, so the structure may have been changing into another. In the shear on (0 0 −1) along [1 0 0], the atoms were still moving when the last step stopped, with a force of 41 meV/Å. These strengths are for a perfect crystal at 0 K, with its symmetry kept, and along these loads alone. The weakest direction may be another, and vibrations and flaws would lower them all. Their ranges come from the steps' size alone, and leave out the k-mesh and the functional's error.
